# Simulated properties of La4Pr3Mo4O24, polymorph F3

The nominal charges in La4Pr3Mo4O24 are La +3, Pr +4, Mo +6 and O -2. A structure search gave the polymorphs and their orderings their names. “The learned potential” is the interatomic potential of that search. Our DFT code, like VASP, is a plane-wave DFT code. These logs supplement a report on the compound, whose other calculations supply the inputs that aren't derived here.

F3-1, one ordering of polymorph F3, as partly relaxed in r²SCAN+rVV10 with no U, in fractional coordinates:
P1; a 5.654, b 9.127, c 10.380, α 110.9, β 104.4, γ 90.8
La 0.644 0.776 0.079
La 0.923 0.083 0.613
La 0.019 0.566 0.799
La 0.757 0.275 0.269
Pr 0.561 0.286 0.901
Pr 0.106 0.036 0.975
Pr 0.488 0.858 0.746
Mo 0.164 0.467 0.106
Mo 0.843 0.674 0.463
Mo 0.383 0.329 0.575
Mo 0.204 0.001 0.344
O 0.929 0.895 0.342
O 0.650 0.816 0.534
O 0.248 0.578 0.283
O 0.048 0.227 0.460
O 0.348 0.542 0.005
O 0.885 0.535 0.000
O 0.836 0.522 0.530
O 0.462 0.233 0.404
O 0.370 0.063 0.535
O 0.377 0.531 0.614
O 0.371 0.305 0.084
O 0.690 0.325 0.695
O 0.930 0.303 0.083
O 0.768 0.072 0.806
O 0.807 0.785 0.880
O 0.300 0.788 0.884
O 0.237 0.326 0.725
O 0.608 0.055 0.022
O 0.135 0.784 0.546
O 0.376 0.863 0.256
O 0.044 0.063 0.196
O 0.503 0.034 0.131
O 0.755 0.568 0.276
O 0.247 0.062 0.795
La has 7 to 9 O at 2.31–2.81 Å (uncounted ones from 2.83); Pr has 7 to 9 O at 2.22–2.75 Å (uncounted ones from 2.79); Mo has 4 or 5 O at 1.69–1.98 Å, not counting any longer bonds; O–O contacts of 1.47 Å.
By those neighbours, the La polyhedra share corners and edges with one another and form sheets; the Pr polyhedra share edges and faces with one another and form chains; no two Mo share an anion. All the bonds between cations and anions together form a three-dimensional network.

F3-2, an ordering of polymorph F3, as partly relaxed in r²SCAN+rVV10 with no U, in fractional coordinates:
P1; a 5.692, b 9.058, c 10.396, α 111.1, β 104.5, γ 91.0
La 0.563 0.292 0.902
La 0.650 0.780 0.080
La 0.924 0.084 0.613
La 0.757 0.272 0.269
Pr 0.023 0.569 0.807
Pr 0.103 0.033 0.973
Pr 0.485 0.856 0.741
Mo 0.171 0.469 0.111
Mo 0.844 0.674 0.465
Mo 0.382 0.333 0.572
Mo 0.204 0.998 0.346
O 0.932 0.888 0.342
O 0.649 0.815 0.533
O 0.254 0.582 0.289
O 0.049 0.224 0.455
O 0.350 0.546 0.009
O 0.896 0.540 0.003
O 0.846 0.525 0.539
O 0.458 0.230 0.401
O 0.367 0.066 0.538
O 0.378 0.534 0.601
O 0.374 0.306 0.089
O 0.689 0.334 0.694
O 0.937 0.304 0.087
O 0.772 0.068 0.805
O 0.813 0.776 0.873
O 0.298 0.776 0.878
O 0.230 0.339 0.722
O 0.603 0.048 0.019
O 0.132 0.788 0.547
O 0.384 0.864 0.261
O 0.035 0.049 0.191
O 0.494 0.031 0.129
O 0.758 0.561 0.279
O 0.242 0.063 0.794
La has 7 to 9 O at 2.33–2.88 Å (uncounted ones from 2.81); Pr has 7 or 8 O at 2.20–2.68 Å (uncounted ones from 2.72); Mo has 4 or 5 O at 1.69–1.99 Å, not counting any longer bonds; O–O contacts of 1.47 Å.
By those neighbours, the La polyhedra share corners, edges and faces with one another and form a three-dimensional network; the Pr polyhedra share corners and edges with one another and form chains; no two Mo share an anion. All the bonds between cations and anions together form a three-dimensional network.

A calculation below may use another cell or other axes, or relax the structure again.

## Magnetism of La4Pr3Mo4O24, polymorph F3

These runs look for the magnetic ground state. They fix a Hubbard U, try several fillings of the open shells, and go on to compare spin orders where there are any to compare.

Starting structure, polymorph F3 (state F3-1), from a relaxation in r²SCAN+rVV10 that didn't meet its tolerances
atoms  volume (Å³ an atom)
35     13.758

Our DFT code, linear response in r²SCAN+U, polymorph F3, in a first state, with U in = Pr 4.0 eV, cell repeated 2×1×1
Crystal: 70 atoms, lattice volume = 963.045 Å³
The response gave no U.

Mean energy of the shell's filled levels (eV), polymorph F3, and the U at which r²SCAN+U meets HSE06: U in + (HSE06 − at U in) / (at U in + 1 − at U in)
element  measured from                      HSE06  at U in  at U in + 1  U (eV)
Pr       the mean of the filled O p levels  2.221  1.437    1.133        1.43

Our DFT code, linear response in r²SCAN+U, polymorph F3, in the lowest state of the search below, with U in = Pr 1.43 eV, cell repeated 2×1×1
Crystal: 70 atoms, lattice volume = 963.045 Å³
The response gave no U.

Mean energy of the shell's filled levels (eV), polymorph F3, and the U at which r²SCAN+U meets HSE06: U in + (HSE06 − at U in) / (at U in + 1 − at U in)
element  measured from                      HSE06  at U in  at U in + 1  U (eV)
Pr       the mean of the filled O p levels  2.22   2.267    1.888        1.55

U by element, polymorph F3. The U used comes from the state before the last search, as the mean over that element's sites, and the last column is how far it moves when recalculated in that search's lowest state
element  U used (eV)  from              change (eV)
Pr       1.43         matched to HSE06  0.12

Occupation-matrix control in r²SCAN+U, polymorph F3, Pr with 2 electrons on one of the cell's three Pr ions, over which the whole cell's energy is shared, while the others start as they last ended: 38 of 38 starts converged, and the lowest 12 end within 1 meV an ion of each other.

above lowest (eV an ion)  gap (eV)  moments (μB)
0.0000                    0.16      Pr |m| 1.50 to 1.80

Occupation-matrix control in r²SCAN+U, polymorph F3, Pr with 1 electrons on two of the cell's three Pr ions, over which the whole cell's energy is shared, while the others start as they last ended: 11 of 11 starts converged (its two orbital bases give 11 distinct high-spin fillings), and the lowest 10 are listed.

start                above lowest (eV an ion)  gap (eV)  moments (μB)
↑ z(x2-y2), ↓ none   0.0000                    0.16      Pr |m| 1.50 to 1.80
↑ x(y2-z2), ↓ none   0.0000                    0.16      Pr |m| 1.50 to 1.80
↑ yz2, ↓ none        0.0000                    0.16      Pr |m| 1.50 to 1.80
↑ xz2, ↓ none        0.0000                    0.16      Pr |m| 1.50 to 1.80
↑ y(z2-x2), ↓ none   0.0000                    0.16      Pr |m| 1.50 to 1.80
↑ x(x2-3y2), ↓ none  0.0000                    0.16      Pr |m| 1.50 to 1.80
↑ y3, ↓ none         0.0000                    0.16      Pr |m| 1.50 to 1.80
↑ x3, ↓ none         0.0000                    0.16      Pr |m| 1.50 to 1.80
↑ y(3x2-y2), ↓ none  0.0000                    0.16      Pr |m| 1.50 to 1.80
↑ xyz, ↓ none        0.0028                    0.16      Pr |m| 1.52 to 1.77

The routes to the ground state at that U, polymorph F3. Each is named for its start, which the run is free to leave. The fillings tried have the nominal charge's count of electrons, or one within an electron of it. Where none of them beat the state that the search began with, an element's lowest filling is that state's
route                          E (eV)         gap (eV)  moments (μB)
lowest of all                  -79460.25329   0.162     Pr +1.80,+1.67,+1.50
each element's lowest filling  -79460.25322   0.161     Pr +1.80,+1.67,+1.50
Our code's search              -79460.25329   0.162     Pr +1.80,+1.67,+1.50
U-ramping                      not converged            none

Unlike fillings after relaxation of the cell and atoms in r²SCAN+U+D4, polymorph F3. The spin orders are calculated on filling 1
state      atoms  volume (Å³ an atom)  space group  E (eV)        gap (eV)  moments (μB)
filling 1  35     13.84                P1           -79463.41575  0.179     Pr +1.82,+1.72,+1.45
filling 2  35     13.85                P1           -79463.41295  0.181     Pr +1.75,+1.75,+1.49
filling 3  35     13.844               P1           -79463.41569  0.178     Pr +1.82,+1.72,+1.45

The primitive cell to which the supercells and wavevectors below refer, and its spins, polymorph F3
a =   5.6642   0.0004   0.0039  (Å; length 5.664)
b =  -0.1518   9.1465   0.0245  (Å; length 9.148)
c =  -2.5657  -3.7765   9.3384  (Å; length 10.395)
element  fractional position   moment (μB)
Pr       0.5642 0.2871 0.9006  +1.82
Pr       0.1071 0.0352 0.9749  +1.72
Pr       0.4879 0.8598 0.7454  +1.45

Collinear spin orders in r²SCAN+U, polymorph F3, with the occupation matrices held (which in tests changed such energies by up to about a third): the lowest 14 of 32, each against parallel spins in its own supercell (rows of the matrix on the primitive cell)
supercell    spins   above parallel (meV a primitive cell)  gap (eV)
100/010/002  uuuddd  0.047                                  0.17
100/020/001  uudddu  0.133                                  0.17
100/011/002  uudddu  0.166                                  0.17
200/010/001  uuuddd  9.112                                  0.23
101/010/002  uuuddd  9.133                                  0.23
110/020/001  uudddu  9.222                                  0.23
101/011/002  uudddu  9.248                                  0.23
100/020/001  ududud  39.682                                 0.01
100/011/002  ududud  39.734                                 0.01
100/010/001  udd     40.081                                 0.01
100/010/002  uddduu  40.116                                 0.01
101/011/002  ududud  49.818                                 0.04
110/020/001  ududud  49.841                                 0.04
101/010/002  uddduu  50.571                                 0.04

The order that is called the lowest from here on, polymorph F3
uuu in 100/010/001

Our DFT code, HSE06, polymorph F3, the lowest order, run in supercell 100/010/002
Crystal: 70 atoms, lattice volume = 968.831 Å³
Magnetization: 10.0000 μB (288.0000 up, 278.0000 down)
Absolute magnetization: 10.9717 μB (∫|ρ↑−ρ↓|, with the PAW one-centre terms)
E sigma→0 (E₀):  -158621.554856 eV

Our DFT code, HSE06, polymorph F3, a rival (uuuddd in 100/010/002), run in supercell 100/010/002
Crystal: 70 atoms, lattice volume = 968.831 Å³
Magnetization: 0.0000 μB (283.0000 up, 283.0000 down)
Absolute magnetization: 10.9704 μB (∫|ρ↑−ρ↓|, with the PAW one-centre terms)
E sigma→0 (E₀):  -158621.554847 eV

That rival above the lowest order, polymorph F3. It is the closest among the orders that fit one supercell with the lowest, kept their moments before the hybrid and differ from it in the fitted pairs' alignments. The hybrid's difference is rounded to a hundredth of a meV
functional  meV a primitive cell
r²SCAN+U    0.047
HSE06       0.000

Classical Monte Carlo on the fitted couplings, without anisotropy, polymorph F3. Those that aren't determined keep the damped fit's own values. The order parameter m is the root of the spins' share in their strongest wavevector, and the other columns are the largest cell's. χ is from the net moment's mean square with nothing subtracted, so in a cell with a net moment it grows with the cell
T (K)  m, 384 spins  m, 1080 spins  m, 3840 spins  C (k_B a spin)  χ (μB/T a spin)  net moment / saturation  wavevector
2      0.642         0.599          0.439          1.08            2.28             0.041                    0 0.5 0.125
5      0.504         0.357          0.359          0.99            1.99             0.062                    0 0.5 0.375
6.18   0.461         0.354          0.248          1.03            0.973            0.048                    0 0.4 0.625
8.2    0.437         0.324          0.247          1.12            1.12             0.053                    0 0.4 0.25
10.1   0.461         0.305          0.202          1.02            1.37             0.074                    0 0.3 0.25

Peaks in that Monte Carlo, polymorph F3
spins  peak of m's variance (K)  maximum of smoothed C (K)  its height (k_B a spin)
384    6.3                       17.9                       1.10
1080   4.63                      2 (the coldest run)        1.13
3840   5.28                      2 (the coldest run)        1.08
peak of m's variance for 8 sets of couplings drawn from the fit's errors, each cooled through half as many temperatures, 384 spins (K): 23.9, 5.13, 7.05, 30.37, 31.27, 14.16, 10.2, 5.88
their standard deviation (K): 10.95
m at the lowest temperature (2 K), from the smallest cell to the largest: 0.642, 0.599, 0.439
the largest cell's strongest wavevector at the 6 temperatures below the peak: 0 0.5 0.375 at 4; 0 0.5 0.125 at 1; 0 0.5 0.5 at 1
its highest m there: 0.439, too low to establish an order with one wavevector

The lowest order after its own relaxation in r²SCAN+U+D4, polymorph F3
state         atoms  volume (Å³ an atom)  space group  E (eV)        gap (eV)  moments (μB)
lowest order  35     13.84                P1           -79463.41575  0.179     Pr +1.82,+1.72,+1.45



Our DFT code, the run with spin–orbit coupling, polymorph F3. Fully relativistic potentials give this energy a zero of its own.
r²SCAN+U gives a shell that isn't half full too little orbital moment, in an f shell by several times, so its orbital and total moments here are unreliable
Magnetization: |M| = 1.1381 μB,  M = (-1.1381, +0.0005, +0.0013) μB
E sigma→0 (E₀):  -79334.801790 eV
--- Hubbard shell moments (per corrected site; Tr N in electrons; μ in μ_B) ---
  shell 0 (Pr): Tr N=2.2184  μ_S=(+1.8965, +0.0011, +0.0011)  μ_L=(-0.3418, +0.0019, -0.0018)  μ=(+1.5547, +0.0030, -0.0007)
  shell 1 (Pr): Tr N=2.1490  μ_S=(-1.7630, -0.0002, +0.0003)  μ_L=(+0.4116, +0.0107, -0.0055)  μ=(-1.3514, +0.0105, -0.0052)
  shell 2 (Pr): Tr N=2.0380  μ_S=(-1.4951, +0.0008, +0.0017)  μ_L=(+0.3235, +0.0075, -0.0071)  μ=(-1.1716, +0.0083, -0.0054)

Our DFT code, high-frequency dielectric response in HSE06, polymorph F3
The run left the spins that it started with, so it sets no share of exact exchange, and the final method is HSE06+D4.

On the structure relaxed in HSE06+D4, polymorph F3 (35 atoms, P1, 13.657 Å³ an atom). The gaps are between the points of a coarse k-mesh, and so are upper limits
method and order        E (eV)        gap (eV)  net moment (μB)  moments (μB)
HSE06+D4, lowest order  -79318.55531  2.099     5.0              Pr +1.90,+1.90,+1.05

The lowest order's own cell after that relaxation, and its moments over 0.3 μB, polymorph F3
a =   5.6299   0.0019   0.0045  (Å; length 5.630)
b =  -0.1486   9.1116   0.0070  (Å; length 9.113)
c =  -2.5499  -3.7805   9.3129  (Å; length 10.369)
element  fractional position   moment (μB)
Pr       0.5633 0.2908 0.9012  +1.90
Pr       0.1019 0.0397 0.9778  +1.90
Pr       0.4900 0.8677 0.7543  +1.05

### Limits

An order is the lowest only among the collinear ones that were tried, and on the one state of the open shells that they started from. Any temperature is for classical spins with fitted couplings. For an open f shell that isn't half filled, those leave out the shell's large anisotropy, and the temperature is no prediction.

## Molecular dynamics of La4Pr3Mo4O24, polymorph F3

Classical molecular dynamics in a learned interatomic potential, by velocity Verlet with stochastic rescaling of the velocities and of the cell, which sample the constant-temperature, constant-pressure ensemble. It asks whether the structure survives heat, where it melts, and how its atoms move. The nuclei are classical, which overstates the heat capacity and the expansion of light or stiffly bound atoms near room temperature, and understates their motion. The potential has no explicit electrons or spins. The runs last tens of picoseconds in small boxes, so surviving them shows that nothing happens quickly, and says nothing of slow decomposition.

Polymorph F3 has several orderings. Those run were F3-1 (62%) and F3-2 (37%), with the shares that they stand for at 300 K, by which the averages are weighted. No run is long enough for the orderings to come to equilibrium, so each keeps the one that it began with unless atoms are seen to move.

### Ordering F3-1

#### The box

Relaxed again in the learned potential, the cell has 35 atoms, with a = 5.644, b = 9.121 and c = 10.407 Å, α = 111.1°, β = 104.3° and γ = 91.0°. Its volume is 13.747 Å³ per atom, 0.1% less than in r²SCAN+rVV10. This is the smallest cell with its shortest edges, and all directions below refer to it.

| Atom | Element | x | y | z |
| --- | --- | --- | --- | --- |
| 1 | O | 0.9314 | 0.8884 | 0.3432 |
| 2 | O | 0.6484 | 0.8134 | 0.5380 |
| 3 | O | 0.2506 | 0.5868 | 0.2811 |
| 4 | O | 0.0429 | 0.2202 | 0.4587 |
| 5 | O | 0.3528 | 0.5453 | 0.0049 |
| 6 | O | 0.8900 | 0.5396 | 0.0001 |
| 7 | O | 0.8356 | 0.5192 | 0.5333 |
| 8 | O | 0.4554 | 0.2320 | 0.4022 |
| 9 | O | 0.3697 | 0.0625 | 0.5353 |
| 10 | O | 0.3711 | 0.5265 | 0.6100 |
| 11 | O | 0.3754 | 0.3096 | 0.0877 |
| 12 | O | 0.6881 | 0.3259 | 0.6950 |
| 13 | O | 0.9336 | 0.3083 | 0.0855 |
| 14 | O | 0.7628 | 0.0704 | 0.8024 |
| 15 | O | 0.8006 | 0.7860 | 0.8731 |
| 16 | O | 0.3018 | 0.7880 | 0.8779 |
| 17 | O | 0.2318 | 0.3255 | 0.7238 |
| 18 | O | 0.6133 | 0.0560 | 0.0193 |
| 19 | O | 0.1365 | 0.7803 | 0.5495 |
| 20 | O | 0.3802 | 0.8655 | 0.2578 |
| 21 | O | 0.0347 | 0.0546 | 0.1956 |
| 22 | O | 0.5044 | 0.0349 | 0.1279 |
| 23 | O | 0.7596 | 0.5657 | 0.2819 |
| 24 | O | 0.2516 | 0.0605 | 0.7921 |
| 25 | Mo | 0.1684 | 0.4705 | 0.1060 |
| 26 | Mo | 0.8424 | 0.6726 | 0.4675 |
| 27 | Mo | 0.3805 | 0.3259 | 0.5746 |
| 28 | Mo | 0.2014 | 0.9984 | 0.3454 |
| 29 | La | 0.6489 | 0.7804 | 0.0784 |
| 30 | La | 0.9230 | 0.0817 | 0.6110 |
| 31 | La | 0.0214 | 0.5639 | 0.7983 |
| 32 | La | 0.7588 | 0.2734 | 0.2689 |
| 33 | Pr | 0.5622 | 0.2900 | 0.9020 |
| 34 | Pr | 0.0991 | 0.0377 | 0.9768 |
| 35 | Pr | 0.4879 | 0.8663 | 0.7505 |

It was repeated 3×2×2 times, which gives 420 atoms and a box 16.3 Å wide at its narrowest. The time step was 2 fs, set by the lightest atom.

#### Heating until it flows

Three independent runs began at 100 K and were heated at 20 K/ps at zero pressure, with the cell free to change size and shape. The first run's table has every element. Each row is a mean over 2 ps. An element's order is the projection of its 20 strongest Bragg amplitudes on those of the crystal at rest, Re Σ F(hkl) F₀(hkl)* / Σ |F₀(hkl)|². Vibration lowers it gently, and melting takes it to 0. Its move is the mean squared shift, in Å², of its atoms' mean positions since two rows before. The order counts as lost from where its mean over the atoms stays under 0.25, which sliding layers or turning groups can bring about too. The box flows from where every element's move stays over 1.5 Å².

| T (K) | Enthalpy (meV/atom) | V (Å³/atom) | O order | Mo order | La order | Pr order | Mean order | O move | Mo move | La move | Pr move |
| --- | --- | --- | --- | --- | --- | --- | --- | --- | --- | --- | --- |
| 120 | 0.0 | 13.816 | 0.99 | 0.99 | 1.00 | 0.99 | 0.99 | 0.00 | 0.00 | 0.00 | 0.00 |
| 160 | 9.6 | 13.823 | 0.98 | 0.99 | 0.99 | 0.99 | 0.99 | 0.00 | 0.00 | 0.00 | 0.00 |
| 200 | 19.8 | 13.835 | 0.98 | 0.99 | 0.99 | 0.99 | 0.98 | 0.00 | 0.00 | 0.00 | 0.00 |
| 240 | 30.4 | 13.836 | 0.97 | 0.99 | 0.99 | 0.99 | 0.98 | 0.00 | 0.00 | 0.00 | 0.00 |
| 280 | 42.2 | 13.926 | 0.96 | 0.98 | 0.99 | 0.99 | 0.97 | 0.01 | 0.00 | 0.00 | 0.00 |
| 320 | 52.7 | 13.923 | 0.96 | 0.98 | 0.98 | 0.99 | 0.97 | 0.00 | 0.00 | 0.00 | 0.00 |
| 360 | 64.7 | 13.971 | 0.96 | 0.98 | 0.98 | 0.99 | 0.96 | 0.00 | 0.00 | 0.00 | 0.00 |
| 400 | 75.2 | 14.007 | 0.94 | 0.97 | 0.98 | 0.98 | 0.95 | 0.01 | 0.00 | 0.00 | 0.00 |
| 440 | 85.5 | 13.993 | 0.95 | 0.98 | 0.98 | 0.98 | 0.96 | 0.00 | 0.00 | 0.00 | 0.00 |
| 480 | 99.0 | 14.051 | 0.93 | 0.97 | 0.97 | 0.98 | 0.95 | 0.01 | 0.00 | 0.00 | 0.00 |
| 520 | 108.4 | 14.098 | 0.92 | 0.96 | 0.97 | 0.98 | 0.94 | 0.01 | 0.00 | 0.00 | 0.00 |
| 560 | 118.5 | 14.081 | 0.92 | 0.96 | 0.97 | 0.97 | 0.93 | 0.01 | 0.00 | 0.00 | 0.00 |
| 600 | 129.7 | 14.123 | 0.92 | 0.96 | 0.97 | 0.97 | 0.93 | 0.01 | 0.00 | 0.00 | 0.00 |
| 640 | 143.2 | 14.190 | 0.90 | 0.95 | 0.96 | 0.97 | 0.92 | 0.01 | 0.00 | 0.00 | 0.00 |
| 680 | 148.3 | 14.230 | 0.89 | 0.95 | 0.96 | 0.97 | 0.91 | 0.02 | 0.01 | 0.00 | 0.00 |
| 720 | 156.9 | 14.146 | 0.89 | 0.95 | 0.96 | 0.97 | 0.91 | 0.01 | 0.00 | 0.00 | 0.00 |
| 760 | 169.2 | 14.282 | 0.86 | 0.93 | 0.95 | 0.96 | 0.89 | 0.03 | 0.01 | 0.01 | 0.00 |
| 800 | 181.7 | 14.334 | 0.85 | 0.92 | 0.94 | 0.95 | 0.88 | 0.04 | 0.01 | 0.01 | 0.01 |
| 840 | 193.6 | 14.424 | 0.83 | 0.91 | 0.94 | 0.95 | 0.86 | 0.04 | 0.01 | 0.01 | 0.00 |
| 880 | 203.9 | 14.472 | 0.79 | 0.87 | 0.93 | 0.95 | 0.83 | 0.21 | 0.06 | 0.02 | 0.01 |
| 920 | 219.5 | 14.475 | 0.78 | 0.86 | 0.92 | 0.94 | 0.82 | 0.18 | 0.05 | 0.02 | 0.01 |
| 960 | 238.0 | 14.535 | 0.72 | 0.84 | 0.90 | 0.93 | 0.77 | 0.15 | 0.04 | 0.02 | 0.01 |
| 1000 | 239.9 | 14.507 | 0.70 | 0.85 | 0.90 | 0.93 | 0.76 | 0.19 | 0.04 | 0.02 | 0.02 |
| 1040 | 252.2 | 14.642 | 0.68 | 0.84 | 0.90 | 0.93 | 0.75 | 0.15 | 0.03 | 0.02 | 0.01 |
| 1080 | 258.8 | 14.540 | 0.68 | 0.84 | 0.89 | 0.92 | 0.75 | 0.19 | 0.02 | 0.01 | 0.01 |
| 1120 | 269.2 | 14.535 | 0.68 | 0.83 | 0.89 | 0.93 | 0.74 | 0.22 | 0.03 | 0.02 | 0.01 |
| 1160 | 277.0 | 14.595 | 0.67 | 0.84 | 0.89 | 0.93 | 0.74 | 0.04 | 0.01 | 0.01 | 0.01 |
| 1200 | 290.8 | 14.590 | 0.66 | 0.83 | 0.88 | 0.93 | 0.73 | 0.03 | 0.01 | 0.00 | 0.00 |
| 1240 | 301.9 | 14.742 | 0.62 | 0.82 | 0.88 | 0.91 | 0.70 | 0.12 | 0.02 | 0.01 | 0.01 |
| 1280 | 323.9 | 14.814 | 0.59 | 0.81 | 0.87 | 0.91 | 0.67 | 0.28 | 0.03 | 0.03 | 0.01 |
| 1320 | 338.7 | 14.915 | 0.60 | 0.80 | 0.87 | 0.90 | 0.68 | 0.11 | 0.02 | 0.01 | 0.01 |
| 1360 | 343.2 | 14.867 | 0.59 | 0.81 | 0.87 | 0.90 | 0.67 | 0.27 | 0.03 | 0.02 | 0.01 |
| 1400 | 360.7 | 14.813 | 0.57 | 0.80 | 0.87 | 0.91 | 0.66 | 0.54 | 0.06 | 0.03 | 0.02 |
| 1440 | 365.8 | 14.843 | 0.58 | 0.80 | 0.86 | 0.91 | 0.66 | 0.62 | 0.08 | 0.03 | 0.02 |
| 1480 | 384.1 | 15.048 | 0.54 | 0.76 | 0.86 | 0.90 | 0.63 | 0.43 | 0.08 | 0.03 | 0.02 |
| 1520 | 394.8 | 14.948 | 0.48 | 0.76 | 0.85 | 0.89 | 0.59 | 0.68 | 0.07 | 0.04 | 0.02 |
| 1560 | 418.3 | 15.125 | 0.49 | 0.75 | 0.84 | 0.88 | 0.59 | 0.65 | 0.08 | 0.04 | 0.02 |
| 1600 | 427.2 | 15.149 | 0.47 | 0.76 | 0.83 | 0.87 | 0.58 | 0.53 | 0.08 | 0.03 | 0.02 |
| 1640 | 438.8 | 15.144 | 0.49 | 0.74 | 0.82 | 0.87 | 0.59 | 0.82 | 0.09 | 0.04 | 0.03 |
| 1680 | 449.6 | 15.263 | 0.46 | 0.75 | 0.83 | 0.87 | 0.57 | 0.81 | 0.08 | 0.05 | 0.04 |
| 1720 | 478.1 | 15.270 | 0.50 | 0.73 | 0.83 | 0.87 | 0.59 | 1.10 | 0.09 | 0.04 | 0.03 |
| 1760 | 477.2 | 15.371 | 0.49 | 0.75 | 0.81 | 0.87 | 0.59 | 0.95 | 0.10 | 0.04 | 0.04 |
| 1800 | 501.8 | 15.276 | 0.45 | 0.74 | 0.82 | 0.87 | 0.56 | 1.01 | 0.12 | 0.03 | 0.02 |
| 1840 | 506.7 | 15.456 | 0.45 | 0.73 | 0.81 | 0.87 | 0.56 | 1.68 | 0.11 | 0.05 | 0.03 |
| 1880 | 534.8 | 15.547 | 0.41 | 0.70 | 0.77 | 0.85 | 0.52 | 1.61 | 0.12 | 0.07 | 0.03 |
| 1920 | 546.5 | 15.526 | 0.40 | 0.71 | 0.78 | 0.85 | 0.51 | 1.94 | 0.16 | 0.08 | 0.04 |
| 1960 | 557.1 | 15.732 | 0.42 | 0.69 | 0.78 | 0.85 | 0.52 | 2.22 | 0.23 | 0.10 | 0.06 |
| 2000 | 577.3 | 15.743 | 0.39 | 0.68 | 0.77 | 0.83 | 0.50 | 2.43 | 0.21 | 0.11 | 0.06 |
| 2040 | 609.1 | 15.988 | 0.33 | 0.64 | 0.74 | 0.79 | 0.45 | 3.05 | 0.27 | 0.14 | 0.09 |
| 2080 | 585.7 | 15.792 | 0.33 | 0.66 | 0.72 | 0.79 | 0.45 | 3.28 | 0.25 | 0.16 | 0.10 |
| 2120 | 621.9 | 15.946 | 0.30 | 0.59 | 0.68 | 0.78 | 0.42 | 3.27 | 0.35 | 0.23 | 0.12 |
| 2160 | 632.5 | 16.050 | 0.31 | 0.62 | 0.71 | 0.79 | 0.44 | 3.00 | 0.23 | 0.16 | 0.11 |
| 2200 | 644.4 | 16.241 | 0.27 | 0.56 | 0.65 | 0.74 | 0.38 | 3.86 | 0.53 | 0.40 | 0.16 |
| 2240 | 676.5 | 16.358 | 0.18 | 0.47 | 0.55 | 0.69 | 0.30 | 4.28 | 0.70 | 0.63 | 0.18 |
| 2280 | 737.8 | 17.268 | 0.08 | 0.24 | 0.34 | 0.41 | 0.16 | 6.27 | 1.85 | 1.74 | 0.94 |
| 2320 | 781.6 | 17.974 | 0.00 | 0.12 | 0.10 | 0.14 | 0.04 | 8.52 | 3.64 | 3.91 | 3.63 |
| 2360 | 779.2 | 17.891 | 0.00 | 0.10 | 0.04 | 0.03 | 0.02 | 9.58 | 3.54 | 5.82 | 4.49 |
| 2400 | 785.8 | 17.944 | 0.01 | 0.04 | 0.02 | 0.07 | 0.02 | 11.71 | 6.12 | 6.54 | 6.29 |
| 2440 | 792.6 | 18.422 | 0.01 | 0.00 | 0.02 | 0.09 | 0.02 | 13.06 | 8.14 | 7.43 | 9.88 |
| 2480 | 831.8 | 18.189 | -0.01 | -0.01 | 0.01 | 0.01 | -0.01 | 11.74 | 6.08 | 7.20 | 8.35 |

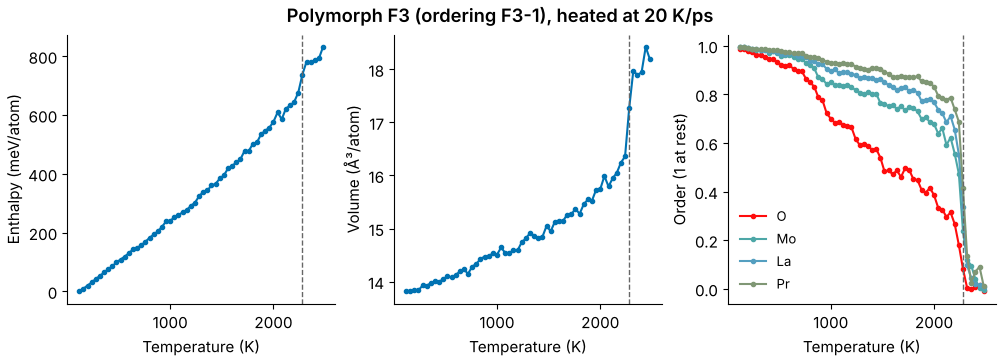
The enthalpy (from the first point), volume and each element's order as polymorph F3 (ordering F3-1) is heated at 20 K/ps in the learned potential. The dashed line, at 2280 K, is where the order's mean over the atoms falls under 0.25 for good.

Heated at 20 K/ps, the crystal lost its order at about 2280 K, and all its atoms flowed from about 2320 K. A perfect crystal with no surface superheats at this rate, so it would melt below where it flowed.

Another run, with the order's mean over the atoms, and the least move among the elements:

| T (K) | Enthalpy (meV/atom) | V (Å³/atom) | Mean order | Move |
| --- | --- | --- | --- | --- |
| 120 | 0.0 | 13.816 | 0.99 | 0.00 |
| 160 | 10.4 | 13.835 | 0.99 | 0.00 |
| 200 | 19.9 | 13.873 | 0.98 | 0.00 |
| 240 | 31.3 | 13.879 | 0.98 | 0.00 |
| 280 | 41.7 | 13.920 | 0.98 | 0.00 |
| 320 | 53.4 | 13.922 | 0.97 | 0.00 |
| 360 | 62.1 | 13.934 | 0.97 | 0.00 |
| 400 | 74.0 | 13.986 | 0.96 | 0.00 |
| 440 | 86.1 | 14.011 | 0.96 | 0.00 |
| 480 | 94.3 | 13.987 | 0.95 | 0.00 |
| 520 | 108.2 | 14.116 | 0.93 | 0.00 |
| 560 | 117.9 | 14.100 | 0.93 | 0.00 |
| 600 | 129.3 | 14.177 | 0.91 | 0.00 |
| 640 | 139.8 | 14.106 | 0.91 | 0.00 |
| 680 | 155.4 | 14.210 | 0.90 | 0.00 |
| 720 | 164.4 | 14.255 | 0.88 | 0.01 |
| 760 | 172.5 | 14.284 | 0.88 | 0.01 |
| 800 | 186.4 | 14.331 | 0.87 | 0.01 |
| 840 | 200.7 | 14.363 | 0.86 | 0.01 |
| 880 | 208.5 | 14.450 | 0.83 | 0.01 |
| 920 | 216.6 | 14.463 | 0.83 | 0.01 |
| 960 | 229.1 | 14.403 | 0.84 | 0.01 |
| 1000 | 245.6 | 14.510 | 0.82 | 0.01 |
| 1040 | 260.2 | 14.490 | 0.81 | 0.00 |
| 1080 | 266.6 | 14.587 | 0.81 | 0.01 |
| 1120 | 275.7 | 14.607 | 0.77 | 0.01 |
| 1160 | 290.1 | 14.646 | 0.74 | 0.02 |
| 1200 | 307.6 | 14.755 | 0.70 | 0.02 |
| 1240 | 305.8 | 14.674 | 0.67 | 0.03 |
| 1280 | 317.2 | 14.652 | 0.68 | 0.01 |
| 1320 | 338.5 | 14.681 | 0.67 | 0.01 |
| 1360 | 345.3 | 14.860 | 0.66 | 0.01 |
| 1400 | 350.2 | 14.845 | 0.65 | 0.02 |
| 1440 | 365.2 | 14.971 | 0.64 | 0.02 |
| 1480 | 368.9 | 14.998 | 0.64 | 0.01 |
| 1520 | 393.7 | 15.090 | 0.61 | 0.02 |
| 1560 | 410.2 | 15.104 | 0.60 | 0.02 |
| 1600 | 431.5 | 15.206 | 0.57 | 0.02 |
| 1640 | 436.0 | 15.118 | 0.57 | 0.02 |
| 1680 | 458.0 | 15.187 | 0.54 | 0.03 |
| 1720 | 460.9 | 15.242 | 0.57 | 0.02 |
| 1760 | 496.6 | 15.400 | 0.53 | 0.03 |
| 1800 | 501.9 | 15.378 | 0.53 | 0.03 |
| 1840 | 505.8 | 15.313 | 0.54 | 0.04 |
| 1880 | 532.0 | 15.528 | 0.50 | 0.04 |
| 1920 | 538.4 | 15.613 | 0.47 | 0.07 |
| 1960 | 553.5 | 15.635 | 0.46 | 0.06 |
| 2000 | 579.4 | 15.697 | 0.48 | 0.07 |
| 2040 | 609.6 | 15.923 | 0.44 | 0.11 |
| 2080 | 634.4 | 16.113 | 0.40 | 0.14 |
| 2120 | 666.5 | 16.634 | 0.25 | 0.56 |
| 2160 | 681.4 | 16.891 | 0.17 | 0.94 |
| 2200 | 703.1 | 16.904 | 0.08 | 1.98 |
| 2240 | 738.0 | 17.197 | 0.04 | 3.63 |
| 2280 | 759.9 | 17.714 | 0.00 | 5.16 |
| 2320 | 776.4 | 17.534 | 0.01 | 6.33 |
| 2360 | 767.0 | 17.507 | 0.00 | 5.92 |
| 2400 | 794.5 | 18.044 | -0.02 | 4.92 |

Another run, with the order's mean over the atoms, and the least move among the elements:

| T (K) | Enthalpy (meV/atom) | V (Å³/atom) | Mean order | Move |
| --- | --- | --- | --- | --- |
| 120 | 0.0 | 13.810 | 0.99 | 0.00 |
| 160 | 10.8 | 13.840 | 0.99 | 0.00 |
| 200 | 23.4 | 13.856 | 0.98 | 0.00 |
| 240 | 32.2 | 13.888 | 0.98 | 0.00 |
| 280 | 44.9 | 13.901 | 0.97 | 0.00 |
| 320 | 54.6 | 13.936 | 0.97 | 0.00 |
| 360 | 66.9 | 13.939 | 0.96 | 0.00 |
| 400 | 73.9 | 14.001 | 0.96 | 0.00 |
| 440 | 87.1 | 14.058 | 0.95 | 0.00 |
| 480 | 95.4 | 14.020 | 0.95 | 0.00 |
| 520 | 106.4 | 14.012 | 0.93 | 0.00 |
| 560 | 118.6 | 14.052 | 0.93 | 0.00 |
| 600 | 128.1 | 14.120 | 0.91 | 0.00 |
| 640 | 139.9 | 14.147 | 0.89 | 0.01 |
| 680 | 153.2 | 14.224 | 0.89 | 0.00 |
| 720 | 166.7 | 14.185 | 0.88 | 0.00 |
| 760 | 176.3 | 14.299 | 0.86 | 0.00 |
| 800 | 187.7 | 14.306 | 0.88 | 0.00 |
| 840 | 200.5 | 14.257 | 0.87 | 0.01 |
| 880 | 208.9 | 14.399 | 0.85 | 0.01 |
| 920 | 216.3 | 14.515 | 0.83 | 0.01 |
| 960 | 238.9 | 14.570 | 0.81 | 0.01 |
| 1000 | 237.7 | 14.561 | 0.80 | 0.01 |
| 1040 | 256.0 | 14.610 | 0.80 | 0.01 |
| 1080 | 266.5 | 14.611 | 0.79 | 0.02 |
| 1120 | 272.5 | 14.602 | 0.76 | 0.02 |
| 1160 | 294.6 | 14.719 | 0.73 | 0.01 |
| 1200 | 293.1 | 14.581 | 0.74 | 0.01 |
| 1240 | 306.3 | 14.648 | 0.70 | 0.01 |
| 1280 | 319.1 | 14.818 | 0.69 | 0.01 |
| 1320 | 337.6 | 14.807 | 0.68 | 0.01 |
| 1360 | 339.6 | 14.721 | 0.66 | 0.01 |
| 1400 | 351.8 | 14.731 | 0.66 | 0.02 |
| 1440 | 371.4 | 14.775 | 0.64 | 0.02 |
| 1480 | 392.6 | 15.098 | 0.64 | 0.02 |
| 1520 | 401.1 | 15.067 | 0.64 | 0.02 |
| 1560 | 410.2 | 15.091 | 0.63 | 0.02 |
| 1600 | 438.2 | 15.262 | 0.58 | 0.03 |
| 1640 | 461.5 | 15.273 | 0.56 | 0.04 |
| 1680 | 465.4 | 15.199 | 0.55 | 0.05 |
| 1720 | 470.0 | 15.001 | 0.53 | 0.04 |
| 1760 | 496.8 | 15.198 | 0.51 | 0.06 |
| 1800 | 499.0 | 15.241 | 0.50 | 0.07 |
| 1840 | 539.3 | 15.323 | 0.49 | 0.05 |
| 1880 | 560.3 | 15.750 | 0.42 | 0.10 |
| 1920 | 542.0 | 15.777 | 0.48 | 0.12 |
| 1960 | 585.3 | 15.812 | 0.43 | 0.15 |
| 2000 | 576.4 | 15.745 | 0.42 | 0.09 |
| 2040 | 607.1 | 16.112 | 0.37 | 0.13 |
| 2080 | 617.0 | 15.970 | 0.40 | 0.12 |
| 2120 | 608.3 | 15.935 | 0.39 | 0.16 |
| 2160 | 647.2 | 16.025 | 0.39 | 0.14 |
| 2200 | 657.4 | 16.295 | 0.36 | 0.25 |
| 2240 | 692.6 | 16.785 | 0.30 | 0.29 |
| 2280 | 727.1 | 16.940 | 0.24 | 0.59 |
| 2320 | 716.0 | 16.977 | 0.15 | 1.16 |
| 2360 | 778.6 | 17.814 | 0.10 | 1.90 |
| 2400 | 822.2 | 18.442 | 0.04 | 4.59 |
| 2440 | 834.3 | 18.832 | 0.01 | 6.88 |
| 2480 | 838.6 | 18.494 | 0.01 | 8.32 |
| 2520 | 837.6 | 18.321 | 0.01 | 7.01 |

Read in the same way, the runs give:

| Run | Order lost (K) | Flows (K) |
| --- | --- | --- |
| 1 | 2280 | 2320 |
| 2 | 2160 | 2200 |
| 3 | 2280 | 2360 |

Over 3 independent heating runs the order was lost at 2240 ± 40 K. That error is the runs' scatter, and leaves out the potential's own. It is the standard error of the mean, or half the step between rows if that is larger.

#### The crystal beside its own melt

A second copy of the box was melted, and cooled to 1640 K. That melt and the crystal were each followed there for 8 ps at zero pressure. The enthalpy is from the crystal at rest. Errors are from five blocks, and are doubled, since blocks so short are correlated.

|  | Enthalpy (meV/atom) | V (Å³/atom) |
| --- | --- | --- |
| Crystal | 490.3 ± 12.3 | 15.221 ± 0.123 |
| Melt | 564.9 ± 7.5 | 16.924 ± 0.090 |

So the heat of melting at that temperature is 564.9 − 490.3 = 75 ± 14 meV per atom, and the volume changes by 16.924/15.221 − 1 = 11%. A melt that is thick at that temperature may not have had time to settle, which those errors leave out.

A surface takes away the barrier to melting, so such a melt was stacked on a slab of the crystal 36.0 Å thick, cut across the b axis where that leaves the least dipole. That gave 1260 atoms, 57.2 Å long, with two interfaces of 354 Å². Copies settled for 4 ps at each temperature and then ran for 40 ps at zero pressure. Melting takes up heat and freezing gives it out, so the enthalpy shows which side grows. The table has it in meV per atom, from the mean of each run's first three values.

| Time (ps) | 1300 K | 1460 K | 1620 K | 1790 K | 1950 K | 2110 K |
| --- | --- | --- | --- | --- | --- | --- |
| 1 | -0.4 | 7.3 | 8.8 | 0.5 | -3.6 | -12.1 |
| 3 | 3.1 | -3.6 | 0.3 | -5.6 | -3.6 | -4.3 |
| 5 | -2.8 | -3.7 | -9.1 | 5.1 | 7.2 | 16.4 |
| 7 | -7.5 | -5.8 | 4.7 | 2.4 | 3.5 | 2.8 |
| 9 | -8.0 | -8.8 | -4.8 | -6.0 | 4.5 | 14.5 |
| 11 | -4.7 | -10.1 | -8.3 | 1.3 | 11.8 | 19.8 |
| 13 | -15.8 | -4.5 | 9.3 | 2.6 | 4.4 | 25.0 |
| 15 | -21.0 | -11.6 | 10.9 | 7.4 | 18.9 | 25.1 |
| 17 | -15.1 | -2.5 | 2.1 | 10.4 | 22.6 | 35.7 |
| 19 | -12.8 | -2.4 | 2.9 | 1.1 | 22.3 | 39.1 |
| 21 | -16.8 | -19.1 | -1.1 | 3.5 | 23.3 | 34.2 |
| 23 | -14.9 | -11.2 | -1.2 | 4.5 | 34.3 | 49.4 |
| 25 | -14.8 | -5.0 | -3.4 | 2.2 | 27.0 | 48.5 |
| 27 | -14.7 | 2.1 | 0.5 | 10.1 | 31.9 | 43.8 |
| 29 | -14.4 | -6.8 | -4.5 | 19.4 | 46.0 | 31.8 |
| 31 | -8.8 | -9.7 | -2.1 | 6.1 | 48.4 | 35.6 |
| 33 | -7.5 | -15.8 | -1.3 | -1.6 | 36.0 | 35.5 |
| 35 | -6.6 | -11.5 | -6.7 | -3.4 | 44.2 | 37.4 |
| 37 | -17.4 | -10.2 | 1.2 | 5.6 | 30.1 | 41.1 |
| 39 | -14.9 | -15.4 | -2.6 | 4.7 | 18.5 | 42.2 |

The mean of the last three values, over the heat of melting of 75 meV per atom, is the run's rise, which is about the share of the box that melted between those times. It misses what melted sooner, so it can be small in a hot run whose slab has gone. Its error is from the scatter between successive values, taken 1.6 times since they are correlated. The table also gives the share of each element's atoms in the slab that ended within 1.5 Å of where they began, and the share of the melt's atoms within 0.7 Å of the crystal's lattice, carried on beyond its faces, at the start and at the end. A run melts if its rise is over 6% and over twice its error. If instead no element kept 30% of its places, its slab counts as gone, by melting while it settled, provided that a colder run melted. Otherwise it has only left its places, as sliding would do too. It grows if half the melt ends on the lattice, or if the enthalpy fell by 6% and the share on the lattice rose by 10 points, since a cold melt also gives out heat by relaxing.

| T (K) | Rise (%) | O kept (%) | Mo kept (%) | La kept (%) | Pr kept (%) | Melt on the lattice (%) | Verdict |
| --- | --- | --- | --- | --- | --- | --- | --- |
| 1300 | -17 ± 6 | 57 | 94 | 98 | 100 | 6 to 11 | steady |
| 1460 | -17 ± 8 | 49 | 88 | 99 | 100 | 6 to 6 | steady |
| 1620 | -4 ± 9 | 32 | 82 | 91 | 93 | 5 to 6 | steady |
| 1790 | 3 ± 8 | 21 | 65 | 77 | 81 | 4 to 5 | steady |
| 1950 | 41 ± 11 | 2 | 15 | 10 | 15 | 5 to 5 | melts |
| 2110 | 54 ± 10 | 1 | 1 | 1 | 6 | 7 to 4 | melts |

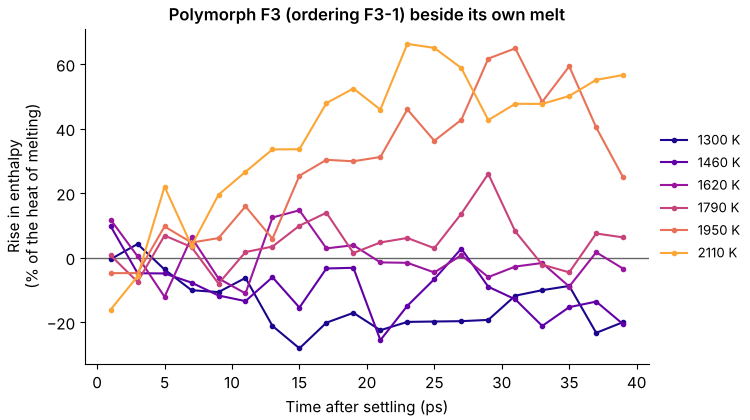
The enthalpy of a box of polymorph F3 (ordering F3-1) and its melt against time, at 6 temperatures, from each run's start and as a share of the heat of melting. A rising line is melting, and a falling one is growth or a relaxing melt. A level line is a slab that neither melts nor grows, or one that has already gone.

Beside its own melt it melted from 1950 K, and at 1790 K did not clearly melt in 40 ps. It was never seen to grow, so the melting point may be well below 1950 K, and below runs in which the slab stood. A complex crystal grows far more slowly than it melts, and a slab this thin can melt a little below the bulk. This is melting to a liquid of the same composition, and a real sample may first split into other compounds, which takes longer than any of these runs.

#### Runs at fixed temperatures

Independent runs began from the crystal at rest. Each settled for 10 ps and was measured for 20 ps at zero pressure, and then ran for 20 ps in its mean cell with a weak thermostat, so that the vibrations are undisturbed. The temperatures were chosen from the runs above. The enthalpy is measured from the crystal at rest, and errors are from five blocks.

| T set (K) | T found (K) | Enthalpy (meV/atom) | V (Å³/atom) | a (Å) | b (Å) | c (Å) | α (°) | β (°) | γ (°) |
| --- | --- | --- | --- | --- | --- | --- | --- | --- | --- |
| 300 | 303 | 78.7 ± 0.4 | 13.929 ± 0.005 | 5.663 ± 0.002 | 9.184 ± 0.006 | 10.437 ± 0.004 | 110.82 ± 0.07 | 104.72 ± 0.04 | 90.71 ± 0.09 |
| 675 | 667 | 177.7 ± 0.9 | 14.298 ± 0.016 | 5.649 ± 0.004 | 9.251 ± 0.008 | 10.511 ± 0.018 | 109.09 ± 0.14 | 104.50 ± 0.12 | 90.12 ± 0.08 |
| 1050 | 1053 | 284.6 ± 2.5 | 14.541 ± 0.033 | 5.683 ± 0.005 | 9.344 ± 0.019 | 10.486 ± 0.021 | 108.13 ± 0.27 | 104.95 ± 0.25 | 90.35 ± 0.05 |
| 1425 | 1454 | 412.4 ± 2.1 | 14.985 ± 0.035 | 5.717 ± 0.010 | 9.451 ± 0.026 | 10.628 ± 0.029 | 107.27 ± 0.30 | 106.13 ± 0.21 | 89.97 ± 0.18 |
| 1800 | 1798 | 545.0 ± 1.5 | 15.570 ± 0.053 | 5.745 ± 0.015 | 9.578 ± 0.025 | 10.848 ± 0.062 | 107.22 ± 0.21 | 106.26 ± 0.19 | 89.96 ± 0.23 |

A run that is still changing shows a drift. These are successive tenths of each measured stretch, as the enthalpy in meV per atom and V in Å³ per atom.

| Tenth | 300 K | 675 K | 1050 K | 1425 K | 1800 K |
| --- | --- | --- | --- | --- | --- |
| 1 | 81.4, 13.940 | 176.6, 14.223 | 291.5, 14.660 | 424.2, 15.055 | 540.9, 15.500 |
| 2 | 77.6, 13.951 | 178.9, 14.309 | 286.4, 14.589 | 412.2, 15.021 | 541.6, 15.595 |
| 3 | 77.9, 13.958 | 181.6, 14.343 | 284.8, 14.516 | 415.5, 14.922 | 545.8, 15.378 |
| 4 | 78.6, 13.913 | 177.8, 14.365 | 269.1, 14.432 | 416.2, 14.967 | 552.7, 15.393 |
| 5 | 76.9, 13.892 | 173.9, 14.297 | 279.8, 14.426 | 410.5, 14.857 | 546.4, 15.675 |
| 6 | 78.5, 13.946 | 185.3, 14.319 | 281.7, 14.504 | 410.3, 14.934 | 548.9, 15.747 |
| 7 | 78.2, 13.903 | 176.9, 14.247 | 286.4, 14.471 | 413.3, 15.040 | 546.2, 15.756 |
| 8 | 80.9, 13.930 | 174.2, 14.284 | 285.0, 14.604 | 399.6, 14.866 | 539.0, 15.485 |
| 9 | 79.3, 13.947 | 175.4, 14.305 | 290.7, 14.629 | 410.3, 15.033 | 547.3, 15.536 |
| 10 | 77.6, 13.907 | 176.4, 14.284 | 290.3, 14.581 | 412.3, 15.153 | 541.2, 15.637 |

Straight lines were put through the runs at 300 and 675 K. They take the two coldest runs, and further ones for as long as the framework stands, no element diffuses and the relaxed frame stays within 3 meV per atom of the coldest's (below). A line's slope is Σ (T − T̄) y / Σ (T − T̄)², where T is the temperature found and Σ (T − T̄)² = 66248 K². With y = ln V, the volume's expansion is 4.759/66248 = 72 ± 3 × 10⁻⁶/K. The same for a, b and c gives -6 ± 2, 20 ± 3 and 20 ± 5 × 10⁻⁶/K. With y the enthalpy in meV, the heat capacity is 18024/66248 = 0.2721 meV/K per atom, or 3.16 ± 0.03 k. The errors are from the blocks' errors, or from the points' scatter about the line where that is larger. These are means over that range with classical nuclei, and a classical harmonic crystal has exactly 3 k.

#### Whether it survives

The last frame of each run was relaxed at 0 K, cell and all. A crystal that only vibrated returns to its starting energy, one that gathered defects ends above it, and an end below it is a lower structure or distortion that this box can hold. The framework counts as standing if the order's mean over the atoms is over 0.2 and some element's is over 0.3.

| T (K) | O order | Mo order | La order | Pr order | Mean order | Relaxed energy (meV/atom) | Relaxed V (Å³/atom) | Atoms off their sites |
| --- | --- | --- | --- | --- | --- | --- | --- | --- |
| 300 | 0.96 | 0.98 | 0.98 | 0.99 | 0.97 | -1.0 | 13.765 | 0 |
| 675 | 0.79 | 0.86 | 0.93 | 0.95 | 0.83 | -0.2 (not fully relaxed) | 13.869 | 49 O, 1 Mo |
| 1050 | 0.66 | 0.84 | 0.89 | 0.93 | 0.73 | -7.0 | 13.846 | 87 O, 3 Mo |
| 1425 | 0.53 | 0.78 | 0.86 | 0.91 | 0.63 | 1.9 | 13.928 | 103 O, 7 Mo |
| 1800 | 0.37 | 0.68 | 0.75 | 0.84 | 0.49 | 32.2 (not fully relaxed) | 14.279 | 138 O, 14 Mo, 2 La |

The framework stood for 50 ps at 300, 675, 1050, 1425 and 1800 K. That from 1050 K ended 7.0 meV per atom below the starting structure, with 90 atoms more than 0.7 Å from any starting site of their element, and 300 K gave a lower state too. That from 1800 K ended 32.2 meV per atom above the starting structure, with 154 atoms more than 0.7 Å from any starting site of their element, and 1425 K gave a higher state too. That from 675 K ended level with the starting structure, with 50 atoms more than 0.7 Å from any starting site of their element. O diffused through the standing framework at 1800 K, with D = 6.5 × 10⁻⁶ cm²/s at 1800 K. O changed place at 1050 and 1425 K without travelling far, whether by hops, by groups that turn or by a part that slid.

#### Thermal motion

The atoms' paths were followed over the last 40 ps of each run.

The mean squared displacement of O, in Å²:

| Time (ps) | 300 K | 675 K | 1050 K | 1425 K | 1800 K |
| --- | --- | --- | --- | --- | --- |
| 0.05 | 0.044 | 0.105 | 0.169 | 0.240 | 0.306 |
| 0.10 | 0.059 | 0.145 | 0.245 | 0.380 | 0.520 |
| 0.15 | 0.068 | 0.173 | 0.301 | 0.499 | 0.714 |
| 0.25 | 0.073 | 0.188 | 0.341 | 0.612 | 0.945 |
| 0.45 | 0.069 | 0.182 | 0.346 | 0.723 | 1.239 |
| 0.75 | 0.065 | 0.180 | 0.347 | 0.816 | 1.531 |
| 1.35 | 0.066 | 0.188 | 0.387 | 1.003 | 2.018 |
| 2.30 | 0.067 | 0.201 | 0.425 | 1.241 | 2.642 |
| 4.00 | 0.070 | 0.211 | 0.482 | 1.557 | 3.609 |
| 6.00 | 0.067 | 0.226 | 0.544 | 1.833 | 4.601 |
| 8.00 | 0.069 | 0.236 | 0.600 | 2.151 | 5.504 |
| 10.00 | 0.069 | 0.243 | 0.687 | 2.365 | 6.248 |
| 12.00 | 0.070 | 0.243 | 0.727 | 2.594 | 6.959 |
| 14.00 | 0.067 | 0.258 | 0.808 | 2.821 | 7.667 |
| 16.00 | 0.070 | 0.258 | 0.849 | 3.052 | 8.319 |

The mean squared displacement of Mo, in Å²:

| Time (ps) | 300 K | 675 K | 1050 K | 1425 K | 1800 K |
| --- | --- | --- | --- | --- | --- |
| 0.05 | 0.013 | 0.029 | 0.045 | 0.062 | 0.077 |
| 0.10 | 0.030 | 0.070 | 0.113 | 0.158 | 0.202 |
| 0.15 | 0.040 | 0.096 | 0.162 | 0.236 | 0.315 |
| 0.25 | 0.042 | 0.104 | 0.185 | 0.299 | 0.436 |
| 0.45 | 0.036 | 0.092 | 0.172 | 0.319 | 0.526 |
| 0.75 | 0.032 | 0.086 | 0.158 | 0.316 | 0.564 |
| 1.35 | 0.033 | 0.090 | 0.172 | 0.339 | 0.622 |
| 2.30 | 0.034 | 0.092 | 0.176 | 0.364 | 0.665 |
| 4.00 | 0.038 | 0.094 | 0.182 | 0.391 | 0.706 |
| 6.00 | 0.034 | 0.099 | 0.194 | 0.402 | 0.751 |
| 8.00 | 0.034 | 0.097 | 0.200 | 0.426 | 0.755 |
| 10.00 | 0.037 | 0.103 | 0.209 | 0.419 | 0.746 |
| 12.00 | 0.036 | 0.104 | 0.207 | 0.429 | 0.803 |
| 14.00 | 0.036 | 0.107 | 0.220 | 0.424 | 0.777 |
| 16.00 | 0.036 | 0.105 | 0.224 | 0.453 | 0.805 |

The mean squared displacement of La, in Å²:

| Time (ps) | 300 K | 675 K | 1050 K | 1425 K | 1800 K |
| --- | --- | --- | --- | --- | --- |
| 0.05 | 0.012 | 0.027 | 0.043 | 0.058 | 0.073 |
| 0.10 | 0.034 | 0.076 | 0.122 | 0.169 | 0.217 |
| 0.15 | 0.047 | 0.107 | 0.177 | 0.257 | 0.343 |
| 0.25 | 0.047 | 0.108 | 0.191 | 0.310 | 0.465 |
| 0.45 | 0.039 | 0.090 | 0.158 | 0.290 | 0.511 |
| 0.75 | 0.037 | 0.087 | 0.153 | 0.283 | 0.529 |
| 1.35 | 0.037 | 0.089 | 0.162 | 0.292 | 0.561 |
| 2.30 | 0.037 | 0.091 | 0.165 | 0.298 | 0.599 |
| 4.00 | 0.039 | 0.092 | 0.166 | 0.299 | 0.620 |
| 6.00 | 0.037 | 0.094 | 0.171 | 0.319 | 0.613 |
| 8.00 | 0.038 | 0.095 | 0.172 | 0.326 | 0.624 |
| 10.00 | 0.038 | 0.094 | 0.177 | 0.325 | 0.631 |
| 12.00 | 0.038 | 0.095 | 0.174 | 0.323 | 0.631 |
| 14.00 | 0.038 | 0.094 | 0.172 | 0.323 | 0.597 |
| 16.00 | 0.038 | 0.099 | 0.181 | 0.317 | 0.645 |

The mean squared displacement of Pr, in Å²:

| Time (ps) | 300 K | 675 K | 1050 K | 1425 K | 1800 K |
| --- | --- | --- | --- | --- | --- |
| 0.05 | 0.012 | 0.026 | 0.041 | 0.056 | 0.071 |
| 0.10 | 0.030 | 0.070 | 0.110 | 0.155 | 0.201 |
| 0.15 | 0.041 | 0.096 | 0.155 | 0.224 | 0.302 |
| 0.25 | 0.043 | 0.100 | 0.170 | 0.261 | 0.391 |
| 0.45 | 0.035 | 0.086 | 0.140 | 0.235 | 0.402 |
| 0.75 | 0.033 | 0.078 | 0.129 | 0.227 | 0.409 |
| 1.35 | 0.034 | 0.081 | 0.136 | 0.232 | 0.420 |
| 2.30 | 0.035 | 0.081 | 0.138 | 0.235 | 0.430 |
| 4.00 | 0.035 | 0.083 | 0.136 | 0.240 | 0.427 |
| 6.00 | 0.035 | 0.083 | 0.149 | 0.238 | 0.447 |
| 8.00 | 0.036 | 0.082 | 0.131 | 0.251 | 0.432 |
| 10.00 | 0.036 | 0.083 | 0.143 | 0.257 | 0.423 |
| 12.00 | 0.037 | 0.081 | 0.142 | 0.249 | 0.424 |
| 14.00 | 0.037 | 0.089 | 0.140 | 0.246 | 0.461 |
| 16.00 | 0.036 | 0.090 | 0.139 | 0.240 | 0.441 |

U is the variance of an atom's position along one direction, for the atoms that kept to one site, with their mean position over each picosecond within 1 Å of it, and B = 8π²U is the thermal factor that diffraction would measure. Their errors are from the scatter among copies of one site, and from how far the run was off its temperature, and are doubled, since the copies don't move independently. The counts and the furthest move compare an atom's mean position in the last picosecond with that in the first, so they leave out vibration and fast turning. D is a sixth of the slope of the mean squared displacement, between a tenth and four tenths of the run. It is resolved if it's over three times its error, from resampling the atoms, and ten atoms went beyond 2 Å, or if it's over twice its error and five went beyond 6 Å. The element then diffuses if two went beyond 6 Å, and otherwise D is an upper limit. Short of that, it changes place if any atom went beyond 2 Å, and strays if over a quarter of its atoms didn't keep to one site. Otherwise it vibrates, off its site if half its atoms ended over 0.5 Å from any.

| T (K) | Element | Atoms | Kept one site | Median from a site (Å) | U (Å²) | B (Å²) | Over 2 Å | Over 6 Å | Furthest (Å) | D (cm²/s) | Verdict |
| --- | --- | --- | --- | --- | --- | --- | --- | --- | --- | --- | --- |
| 300 | O | 288 | 288 | 0.05 | 0.0114 ± 0.0002 | 0.90 ± 0.02 | 0 | 0 | 0.6 | not resolved | vibrates |
| 300 | Mo | 48 | 48 | 0.04 | 0.0058 ± 0.0002 | 0.46 ± 0.01 | 0 | 0 | 0.2 | not resolved | vibrates |
| 300 | La | 48 | 48 | 0.04 | 0.0064 ± 0.0002 | 0.50 ± 0.01 | 0 | 0 | 0.1 | not resolved | vibrates |
| 300 | Pr | 36 | 36 | 0.04 | 0.0059 ± 0.0002 | 0.46 ± 0.01 | 0 | 0 | 0.2 | not resolved | vibrates |
| 675 | O | 288 | 225 | 0.26 | 0.0283 ± 0.0010 | 2.24 ± 0.08 | 2 | 0 | 2.4 | not resolved | changes place |
| 675 | Mo | 48 | 48 | 0.24 | 0.0175 ± 0.0020 | 1.38 ± 0.16 | 0 | 0 | 0.8 | not resolved | vibrates |
| 675 | La | 48 | 48 | 0.19 | 0.0159 ± 0.0007 | 1.26 ± 0.06 | 0 | 0 | 0.3 | not resolved | vibrates |
| 675 | Pr | 36 | 36 | 0.16 | 0.0142 ± 0.0005 | 1.12 ± 0.04 | 0 | 0 | 0.3 | not resolved | vibrates |
| 1050 | O | 288 | 163 | 0.36 | 0.0436 ± 0.0015 | 3.44 ± 0.12 | 24 | 0 | 3.3 | at most 5.23e-7 ± 7.14e-8 | changes place |
| 1050 | Mo | 48 | 48 | 0.33 | 0.0345 ± 0.0023 | 2.73 ± 0.18 | 0 | 0 | 0.8 | not resolved | vibrates |
| 1050 | La | 48 | 48 | 0.25 | 0.0290 ± 0.0010 | 2.29 ± 0.08 | 0 | 0 | 0.8 | not resolved | vibrates |
| 1050 | Pr | 36 | 36 | 0.19 | 0.0238 ± 0.0007 | 1.88 ± 0.05 | 0 | 0 | 0.3 | not resolved | vibrates |
| 1425 | O | 288 | 82 | 0.47 | 0.0701 ± 0.0035 | 5.53 ± 0.28 | 106 | 0 | 6.0 | at most 2.06e-6 ± 1.46e-7 | changes place |
| 1425 | Mo | 48 | 42 | 0.42 | 0.0615 ± 0.0035 | 4.86 ± 0.28 | 0 | 0 | 1.5 | not resolved | vibrates |
| 1425 | La | 48 | 48 | 0.22 | 0.0521 ± 0.0025 | 4.11 ± 0.19 | 0 | 0 | 0.8 | not resolved | vibrates |
| 1425 | Pr | 36 | 36 | 0.20 | 0.0409 ± 0.0019 | 3.23 ± 0.15 | 0 | 0 | 0.4 | not resolved | vibrates |
| 1800 | O | 288 | 26 | 0.66 | 0.0999 ± 0.0053 | 7.89 ± 0.42 | 204 | 29 | 8.7 | 6.46e-6 ± 4.05e-7 | diffuses |
| 1800 | Mo | 48 | 27 | 0.46 | 0.0947 ± 0.0064 | 7.47 ± 0.50 | 0 | 0 | 1.0 | not resolved | strays |
| 1800 | La | 48 | 38 | 0.33 | 0.0933 ± 0.0033 | 7.36 ± 0.26 | 0 | 0 | 0.9 | not resolved | vibrates |
| 1800 | Pr | 36 | 36 | 0.26 | 0.0735 ± 0.0028 | 5.80 ± 0.22 | 0 | 0 | 0.6 | not resolved | vibrates |

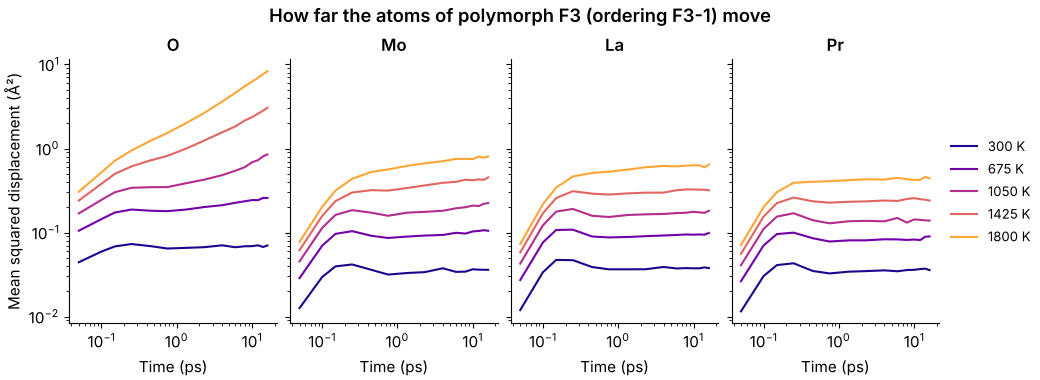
Each element's mean squared displacement against time in polymorph F3 (ordering F3-1), with no defects put in. A level line is bounded motion, such as vibration or a group's turning, and one that keeps rising is hopping, diffusion or the sliding of layers or chains.

#### Radial distributions

g(r) is the density of one element's atoms at a distance r from another's, over their mean density. It was gathered in the mean cell in steps of 0.05 Å, and is printed in steps of 0.1 Å from the first that isn't empty.

At 300 K:

| r (Å) | O–O | O–Mo | O–La | O–Pr | Mo–Mo | Mo–La | Mo–Pr | La–La | La–Pr | Pr–Pr |
| --- | --- | --- | --- | --- | --- | --- | --- | --- | --- | --- |
| 1.45 | 0.36 | 0 | 0 | 0 | 0 | 0 | 0 | 0 | 0 | 0 |
| 1.55 | 0.24 | 0 | 0 | 0 | 0 | 0 | 0 | 0 | 0 | 0 |
| 1.65 | 0 | 1.31 | 0 | 0 | 0 | 0 | 0 | 0 | 0 | 0 |
| 1.75 | 0 | 8.49 | 0 | 0 | 0 | 0 | 0 | 0 | 0 | 0 |
| 1.85 | 0 | 7.08 | 0 | 0 | 0 | 0 | 0 | 0 | 0 | 0 |
| 1.95 | 0 | 4.09 | 0 | 0 | 0 | 0 | 0 | 0 | 0 | 0 |
| 2.05 | 0 | 0.73 | 0 | 0.29 | 0 | 0 | 0 | 0 | 0 | 0 |
| 2.15 | 0 | 0.24 | 0.03 | 1.56 | 0 | 0 | 0 | 0 | 0 | 0 |
| 2.25 | 0 | 0.75 | 0.68 | 2.69 | 0 | 0 | 0 | 0 | 0 | 0 |
| 2.35 | 0.05 | 0.72 | 3.23 | 5.16 | 0 | 0 | 0 | 0 | 0 | 0 |
| 2.45 | 0.47 | 0.31 | 4.88 | 4.84 | 0 | 0 | 0 | 0 | 0 | 0 |
| 2.55 | 1.36 | 0.16 | 5.06 | 3.13 | 0 | 0 | 0 | 0 | 0 | 0 |
| 2.65 | 1.95 | 0.10 | 3.23 | 2.11 | 0 | 0 | 0 | 0 | 0 | 0 |
| 2.75 | 2.97 | 0.14 | 1.77 | 1.52 | 0 | 0 | 0 | 0 | 0 | 0 |
| 2.85 | 3.23 | 0.14 | 1.03 | 1.08 | 0.01 | 0 | 0 | 0 | 0 | 0 |
| 2.95 | 2.53 | 0.12 | 0.74 | 0.71 | 0.63 | 0 | 0 | 0 | 0 | 0 |
| 3.05 | 1.78 | 0.16 | 0.46 | 0.34 | 2.82 | 0 | 0 | 0 | 0 | 0 |
| 3.15 | 1.03 | 0.40 | 0.40 | 0.14 | 1.29 | 0 | 0 | 0 | 0 | 0 |
| 3.25 | 0.64 | 0.77 | 0.28 | 0.18 | 0.29 | 0.16 | 0.03 | 0 | 0 | 0 |
| 3.35 | 0.46 | 0.85 | 0.24 | 0.20 | 0.05 | 1.27 | 0.87 | 0 | 0 | 0 |
| 3.45 | 0.49 | 0.77 | 0.20 | 0.26 | 0.01 | 3.66 | 2.89 | 0 | 0 | 1.13 |
| 3.55 | 0.61 | 0.62 | 0.21 | 0.27 | 0 | 4.69 | 3.17 | 0 | 0.33 | 7.41 |
| 3.65 | 0.68 | 0.54 | 0.25 | 0.32 | 0 | 3.53 | 1.96 | 0.02 | 1.34 | 8.62 |
| 3.75 | 0.65 | 0.52 | 0.33 | 0.42 | 0 | 3.09 | 1.80 | 0.28 | 2.43 | 4.03 |
| 3.85 | 0.71 | 0.53 | 0.52 | 0.40 | 0.02 | 3.08 | 2.45 | 1.51 | 3.77 | 3.79 |
| 3.95 | 0.98 | 0.71 | 0.59 | 0.40 | 0.06 | 3.57 | 2.38 | 2.94 | 6.72 | 3.63 |
| 4.05 | 1.13 | 1.10 | 0.55 | 0.44 | 0.23 | 3.28 | 0.89 | 2.80 | 8.25 | 1.89 |
| 4.15 | 1.06 | 1.51 | 0.53 | 0.47 | 0.52 | 3.11 | 0.12 | 2.05 | 7.14 | 0.45 |
| 4.25 | 0.88 | 1.72 | 0.63 | 0.54 | 1.09 | 2.32 | 0.02 | 1.46 | 3.31 | 0.08 |
| 4.35 | 0.74 | 1.77 | 0.92 | 0.79 | 1.91 | 1.25 | 0.11 | 1.52 | 0.69 | 0 |
| 4.45 | 0.69 | 1.77 | 1.55 | 1.29 | 2.83 | 0.77 | 0.34 | 1.20 | 0.08 | 0.01 |
| 4.55 | 0.74 | 1.87 | 2.16 | 2.00 | 2.83 | 0.36 | 0.69 | 0.43 | 0.01 | 0 |
| 4.65 | 0.86 | 1.66 | 2.55 | 2.53 | 2.64 | 0.12 | 0.87 | 0.05 | 0 | 0 |
| 4.75 | 1.06 | 1.17 | 2.41 | 2.57 | 1.71 | 0.13 | 0.71 | 0.04 | 0 | 0 |
| 4.85 | 1.26 | 0.87 | 1.80 | 2.02 | 1.09 | 0.36 | 0.54 | 0.27 | 0 | 0 |
| 4.95 | 1.30 | 0.80 | 1.29 | 1.22 | 0.77 | 0.37 | 0.61 | 0.91 | 0.04 | 0 |
| 5.05 | 1.14 | 0.74 | 1.03 | 0.67 | 0.46 | 0.26 | 0.63 | 1.35 | 0.18 | 0 |
| 5.15 | 1.04 | 0.64 | 0.90 | 0.44 | 0.26 | 0.31 | 0.72 | 0.92 | 0.38 | 0 |
| 5.25 | 1.02 | 0.56 | 0.68 | 0.44 | 0.46 | 0.35 | 0.96 | 0.31 | 0.34 | 0 |
| 5.35 | 1.00 | 0.56 | 0.48 | 0.55 | 0.71 | 0.29 | 0.56 | 0.12 | 0.23 | 0.04 |
| 5.45 | 0.99 | 0.69 | 0.41 | 0.71 | 0.79 | 0.27 | 0.50 | 0.63 | 0.19 | 0.28 |
| 5.55 | 1.09 | 0.88 | 0.43 | 0.81 | 1.84 | 0.25 | 0.71 | 1.87 | 0.30 | 1.68 |
| 5.65 | 1.19 | 1.12 | 0.50 | 0.76 | 3.58 | 0.12 | 0.67 | 2.91 | 0.48 | 3.38 |
| 5.75 | 1.13 | 1.28 | 0.64 | 0.74 | 2.64 | 0.04 | 0.54 | 2.17 | 0.61 | 2.11 |
| 5.85 | 0.99 | 1.42 | 0.82 | 0.78 | 1.33 | 0.17 | 0.46 | 1.07 | 0.35 | 0.76 |
| 5.95 | 0.87 | 1.47 | 0.88 | 0.96 | 0.73 | 0.35 | 0.59 | 0.26 | 0.07 | 0.72 |

At 675 K:

| r (Å) | O–O | O–Mo | O–La | O–Pr | Mo–Mo | Mo–La | Mo–Pr | La–La | La–Pr | Pr–Pr |
| --- | --- | --- | --- | --- | --- | --- | --- | --- | --- | --- |
| 1.25 | 0.02 | 0 | 0 | 0 | 0 | 0 | 0 | 0 | 0 | 0 |
| 1.35 | 0.07 | 0 | 0 | 0 | 0 | 0 | 0 | 0 | 0 | 0 |
| 1.45 | 0.32 | 0 | 0 | 0 | 0 | 0 | 0 | 0 | 0 | 0 |
| 1.55 | 0.21 | 0.01 | 0 | 0 | 0 | 0 | 0 | 0 | 0 | 0 |
| 1.65 | 0.01 | 1.69 | 0 | 0 | 0 | 0 | 0 | 0 | 0 | 0 |
| 1.75 | 0 | 9.35 | 0 | 0 | 0 | 0 | 0 | 0 | 0 | 0 |
| 1.85 | 0 | 6.79 | 0 | 0 | 0 | 0 | 0 | 0 | 0 | 0 |
| 1.95 | 0 | 2.97 | 0 | 0.06 | 0 | 0 | 0 | 0 | 0 | 0 |
| 2.05 | 0 | 1.03 | 0 | 0.42 | 0 | 0 | 0 | 0 | 0 | 0 |
| 2.15 | 0 | 0.48 | 0.16 | 1.37 | 0 | 0 | 0 | 0 | 0 | 0 |
| 2.25 | 0.01 | 0.37 | 1.28 | 3.16 | 0 | 0 | 0 | 0 | 0 | 0 |
| 2.35 | 0.12 | 0.33 | 3.43 | 4.41 | 0 | 0 | 0 | 0 | 0 | 0 |
| 2.45 | 0.49 | 0.25 | 4.78 | 4.19 | 0 | 0 | 0 | 0 | 0 | 0 |
| 2.55 | 1.23 | 0.22 | 4.35 | 3.32 | 0 | 0 | 0 | 0 | 0 | 0 |
| 2.65 | 2.04 | 0.20 | 2.98 | 2.25 | 0 | 0 | 0 | 0 | 0 | 0 |
| 2.75 | 2.62 | 0.19 | 1.84 | 1.47 | 0 | 0 | 0 | 0 | 0 | 0 |
| 2.85 | 2.70 | 0.26 | 1.08 | 1.01 | 0.01 | 0 | 0 | 0 | 0 | 0 |
| 2.95 | 2.29 | 0.29 | 0.67 | 0.67 | 0.06 | 0 | 0 | 0 | 0 | 0 |
| 3.05 | 1.73 | 0.41 | 0.43 | 0.47 | 0.14 | 0 | 0 | 0 | 0 | 0 |
| 3.15 | 1.23 | 0.49 | 0.34 | 0.31 | 0.27 | 0.02 | 0.01 | 0 | 0 | 0 |
| 3.25 | 0.90 | 0.62 | 0.28 | 0.20 | 0.43 | 0.14 | 0.05 | 0 | 0 | 0.03 |
| 3.35 | 0.71 | 0.73 | 0.28 | 0.17 | 0.69 | 0.95 | 0.75 | 0 | 0 | 0.16 |
| 3.45 | 0.70 | 0.80 | 0.28 | 0.16 | 0.50 | 2.36 | 2.13 | 0.01 | 0.06 | 1.20 |
| 3.55 | 0.70 | 0.75 | 0.32 | 0.21 | 0.53 | 3.32 | 3.50 | 0.01 | 0.31 | 3.60 |
| 3.65 | 0.76 | 0.72 | 0.36 | 0.24 | 0.60 | 3.30 | 2.99 | 0.28 | 1.07 | 6.78 |
| 3.75 | 0.80 | 0.73 | 0.42 | 0.36 | 0.60 | 3.38 | 2.17 | 0.86 | 2.94 | 6.35 |
| 3.85 | 0.84 | 0.77 | 0.48 | 0.40 | 0.61 | 3.73 | 1.96 | 1.65 | 4.81 | 5.04 |
| 3.95 | 0.92 | 0.85 | 0.58 | 0.45 | 0.65 | 4.55 | 1.50 | 2.50 | 6.49 | 3.55 |
| 4.05 | 0.95 | 0.98 | 0.61 | 0.45 | 0.65 | 4.17 | 1.27 | 2.36 | 6.20 | 2.23 |
| 4.15 | 0.94 | 1.18 | 0.72 | 0.53 | 0.82 | 3.45 | 0.86 | 1.82 | 5.56 | 1.29 |
| 4.25 | 0.90 | 1.38 | 0.87 | 0.61 | 1.15 | 2.13 | 0.67 | 1.48 | 3.67 | 0.52 |
| 4.35 | 0.82 | 1.57 | 1.11 | 0.87 | 1.49 | 1.17 | 0.50 | 1.24 | 2.02 | 0.14 |
| 4.45 | 0.81 | 1.67 | 1.52 | 1.37 | 1.91 | 0.72 | 0.38 | 1.02 | 0.93 | 0.01 |
| 4.55 | 0.78 | 1.70 | 1.78 | 1.88 | 2.15 | 0.41 | 0.31 | 0.64 | 0.31 | 0.01 |
| 4.65 | 0.86 | 1.56 | 1.96 | 2.26 | 2.23 | 0.38 | 0.34 | 0.43 | 0.12 | 0 |
| 4.75 | 0.97 | 1.29 | 1.93 | 2.26 | 2.19 | 0.39 | 0.35 | 0.21 | 0.07 | 0 |
| 4.85 | 1.06 | 1.02 | 1.76 | 1.97 | 1.62 | 0.39 | 0.43 | 0.25 | 0.01 | 0 |
| 4.95 | 1.11 | 0.91 | 1.43 | 1.59 | 1.19 | 0.32 | 0.43 | 0.34 | 0.01 | 0 |
| 5.05 | 1.09 | 0.79 | 1.18 | 1.15 | 0.85 | 0.28 | 0.37 | 0.43 | 0.04 | 0 |
| 5.15 | 1.07 | 0.68 | 1.02 | 0.78 | 0.63 | 0.31 | 0.39 | 0.60 | 0.10 | 0.02 |
| 5.25 | 1.02 | 0.66 | 0.83 | 0.63 | 0.64 | 0.36 | 0.44 | 0.88 | 0.18 | 0.09 |
| 5.35 | 1.04 | 0.71 | 0.69 | 0.54 | 0.73 | 0.31 | 0.45 | 1.02 | 0.24 | 0.37 |
| 5.45 | 1.09 | 0.80 | 0.60 | 0.53 | 1.14 | 0.20 | 0.58 | 1.54 | 0.35 | 0.92 |
| 5.55 | 1.11 | 0.93 | 0.57 | 0.57 | 1.68 | 0.16 | 0.62 | 1.84 | 0.34 | 1.76 |
| 5.65 | 1.10 | 1.07 | 0.56 | 0.63 | 2.18 | 0.14 | 0.67 | 1.96 | 0.45 | 2.26 |
| 5.75 | 1.06 | 1.16 | 0.64 | 0.70 | 1.97 | 0.10 | 0.82 | 1.77 | 0.51 | 1.92 |
| 5.85 | 1.00 | 1.22 | 0.74 | 0.79 | 1.37 | 0.14 | 0.78 | 1.20 | 0.39 | 1.33 |
| 5.95 | 0.97 | 1.29 | 0.88 | 0.92 | 1.06 | 0.20 | 0.87 | 0.67 | 0.33 | 0.87 |

At 1050 K:

| r (Å) | O–O | O–Mo | O–La | O–Pr | Mo–Mo | Mo–La | Mo–Pr | La–La | La–Pr | Pr–Pr |
| --- | --- | --- | --- | --- | --- | --- | --- | --- | --- | --- |
| 1.25 | 0.01 | 0 | 0 | 0 | 0 | 0 | 0 | 0 | 0 | 0 |
| 1.35 | 0.13 | 0 | 0 | 0 | 0 | 0 | 0 | 0 | 0 | 0 |
| 1.45 | 0.27 | 0 | 0 | 0 | 0 | 0 | 0 | 0 | 0 | 0 |
| 1.55 | 0.18 | 0.03 | 0 | 0 | 0 | 0 | 0 | 0 | 0 | 0 |
| 1.65 | 0.05 | 2.27 | 0 | 0 | 0 | 0 | 0 | 0 | 0 | 0 |
| 1.75 | 0 | 8.95 | 0 | 0 | 0 | 0 | 0 | 0 | 0 | 0 |
| 1.85 | 0 | 6.81 | 0 | 0.01 | 0 | 0 | 0 | 0 | 0 | 0 |
| 1.95 | 0 | 2.82 | 0 | 0.16 | 0 | 0 | 0 | 0 | 0 | 0 |
| 2.05 | 0 | 1.06 | 0.03 | 0.56 | 0 | 0 | 0 | 0 | 0 | 0 |
| 2.15 | 0.01 | 0.47 | 0.45 | 1.58 | 0 | 0 | 0 | 0 | 0 | 0 |
| 2.25 | 0.05 | 0.30 | 1.65 | 2.99 | 0 | 0 | 0 | 0 | 0 | 0 |
| 2.35 | 0.21 | 0.24 | 3.26 | 3.96 | 0 | 0 | 0 | 0 | 0 | 0 |
| 2.45 | 0.59 | 0.23 | 4.23 | 3.95 | 0 | 0 | 0 | 0 | 0 | 0 |
| 2.55 | 1.20 | 0.24 | 3.70 | 3.14 | 0 | 0 | 0 | 0 | 0 | 0 |
| 2.65 | 1.85 | 0.21 | 2.90 | 2.27 | 0 | 0 | 0 | 0 | 0 | 0 |
| 2.75 | 2.37 | 0.28 | 2.00 | 1.55 | 0 | 0 | 0 | 0 | 0 | 0 |
| 2.85 | 2.45 | 0.31 | 1.22 | 1.09 | 0 | 0 | 0 | 0 | 0 | 0 |
| 2.95 | 2.24 | 0.37 | 0.81 | 0.77 | 0 | 0 | 0 | 0 | 0 | 0 |
| 3.05 | 1.81 | 0.47 | 0.58 | 0.55 | 0.05 | 0 | 0 | 0 | 0 | 0 |
| 3.15 | 1.37 | 0.55 | 0.38 | 0.39 | 0.13 | 0.01 | 0.02 | 0 | 0 | 0 |
| 3.25 | 1.04 | 0.64 | 0.34 | 0.30 | 0.24 | 0.17 | 0.16 | 0 | 0.01 | 0.04 |
| 3.35 | 0.83 | 0.69 | 0.29 | 0.23 | 0.29 | 0.76 | 0.74 | 0 | 0.01 | 0.27 |
| 3.45 | 0.79 | 0.72 | 0.30 | 0.22 | 0.43 | 1.73 | 1.84 | 0.01 | 0.16 | 1.41 |
| 3.55 | 0.74 | 0.80 | 0.34 | 0.20 | 0.55 | 2.49 | 2.71 | 0.08 | 0.51 | 3.38 |
| 3.65 | 0.80 | 0.76 | 0.37 | 0.23 | 0.74 | 3.06 | 2.81 | 0.29 | 1.44 | 5.51 |
| 3.75 | 0.79 | 0.78 | 0.44 | 0.28 | 0.83 | 3.72 | 2.31 | 1.01 | 2.78 | 5.96 |
| 3.85 | 0.81 | 0.81 | 0.52 | 0.32 | 0.80 | 4.05 | 1.94 | 1.57 | 4.42 | 5.08 |
| 3.95 | 0.86 | 0.90 | 0.59 | 0.41 | 0.98 | 4.61 | 1.73 | 2.43 | 5.61 | 3.81 |
| 4.05 | 0.90 | 0.94 | 0.70 | 0.48 | 1.07 | 4.42 | 1.46 | 2.16 | 5.66 | 2.49 |
| 4.15 | 0.89 | 1.11 | 0.79 | 0.58 | 0.97 | 3.61 | 1.16 | 1.96 | 4.97 | 1.66 |
| 4.25 | 0.85 | 1.30 | 0.93 | 0.72 | 1.33 | 2.50 | 0.95 | 1.49 | 3.83 | 0.85 |
| 4.35 | 0.83 | 1.52 | 1.10 | 0.97 | 1.61 | 1.47 | 0.70 | 1.29 | 2.58 | 0.41 |
| 4.45 | 0.80 | 1.64 | 1.39 | 1.25 | 1.78 | 0.83 | 0.40 | 0.89 | 1.51 | 0.08 |
| 4.55 | 0.85 | 1.65 | 1.64 | 1.65 | 2.05 | 0.51 | 0.36 | 0.59 | 0.72 | 0.03 |
| 4.65 | 0.89 | 1.53 | 1.79 | 1.91 | 2.13 | 0.38 | 0.30 | 0.45 | 0.34 | 0.01 |
| 4.75 | 0.98 | 1.33 | 1.78 | 2.02 | 1.91 | 0.35 | 0.29 | 0.36 | 0.12 | 0 |
| 4.85 | 1.06 | 1.11 | 1.64 | 1.94 | 1.56 | 0.35 | 0.25 | 0.25 | 0.06 | 0 |
| 4.95 | 1.09 | 0.91 | 1.43 | 1.65 | 1.22 | 0.34 | 0.30 | 0.38 | 0.07 | 0.01 |
| 5.05 | 1.07 | 0.79 | 1.21 | 1.35 | 1.06 | 0.32 | 0.37 | 0.43 | 0.06 | 0.01 |
| 5.15 | 1.06 | 0.71 | 1.04 | 1.04 | 0.75 | 0.27 | 0.42 | 0.61 | 0.10 | 0.05 |
| 5.25 | 1.06 | 0.72 | 0.91 | 0.81 | 0.69 | 0.30 | 0.43 | 0.88 | 0.16 | 0.15 |
| 5.35 | 1.04 | 0.74 | 0.81 | 0.64 | 0.82 | 0.26 | 0.47 | 1.04 | 0.21 | 0.33 |
| 5.45 | 1.05 | 0.79 | 0.73 | 0.58 | 1.05 | 0.23 | 0.59 | 1.33 | 0.27 | 0.95 |
| 5.55 | 1.08 | 0.90 | 0.68 | 0.62 | 1.45 | 0.21 | 0.60 | 1.57 | 0.29 | 1.43 |
| 5.65 | 1.08 | 1.02 | 0.67 | 0.62 | 1.69 | 0.17 | 0.66 | 1.82 | 0.37 | 1.66 |
| 5.75 | 1.06 | 1.11 | 0.68 | 0.71 | 1.74 | 0.15 | 0.74 | 1.51 | 0.40 | 1.82 |
| 5.85 | 1.04 | 1.17 | 0.74 | 0.75 | 1.52 | 0.17 | 0.76 | 1.43 | 0.39 | 1.46 |
| 5.95 | 1.00 | 1.23 | 0.83 | 0.88 | 1.13 | 0.16 | 0.83 | 0.88 | 0.38 | 1.10 |

At 1425 K:

| r (Å) | O–O | O–Mo | O–La | O–Pr | Mo–Mo | Mo–La | Mo–Pr | La–La | La–Pr | Pr–Pr |
| --- | --- | --- | --- | --- | --- | --- | --- | --- | --- | --- |
| 1.25 | 0.04 | 0 | 0 | 0 | 0 | 0 | 0 | 0 | 0 | 0 |
| 1.35 | 0.16 | 0 | 0 | 0 | 0 | 0 | 0 | 0 | 0 | 0 |
| 1.45 | 0.26 | 0 | 0 | 0 | 0 | 0 | 0 | 0 | 0 | 0 |
| 1.55 | 0.17 | 0.04 | 0 | 0 | 0 | 0 | 0 | 0 | 0 | 0 |
| 1.65 | 0.04 | 2.51 | 0 | 0 | 0 | 0 | 0 | 0 | 0 | 0 |
| 1.75 | 0.01 | 9.05 | 0 | 0 | 0 | 0 | 0 | 0 | 0 | 0 |
| 1.85 | 0 | 6.84 | 0 | 0.03 | 0 | 0 | 0 | 0 | 0 | 0 |
| 1.95 | 0 | 2.91 | 0.01 | 0.21 | 0 | 0 | 0 | 0 | 0 | 0 |
| 2.05 | 0 | 1.03 | 0.11 | 0.68 | 0 | 0 | 0 | 0 | 0 | 0 |
| 2.15 | 0.02 | 0.51 | 0.71 | 1.87 | 0 | 0 | 0 | 0 | 0 | 0 |
| 2.25 | 0.08 | 0.30 | 1.96 | 2.89 | 0 | 0 | 0 | 0 | 0 | 0 |
| 2.35 | 0.27 | 0.23 | 3.17 | 3.53 | 0 | 0 | 0 | 0 | 0 | 0 |
| 2.45 | 0.69 | 0.16 | 3.78 | 3.70 | 0 | 0 | 0 | 0 | 0 | 0 |
| 2.55 | 1.21 | 0.18 | 3.29 | 2.89 | 0 | 0 | 0 | 0 | 0 | 0 |
| 2.65 | 1.73 | 0.20 | 2.55 | 2.26 | 0 | 0 | 0 | 0 | 0 | 0 |
| 2.75 | 2.18 | 0.21 | 1.86 | 1.59 | 0 | 0 | 0 | 0 | 0 | 0 |
| 2.85 | 2.25 | 0.28 | 1.36 | 1.15 | 0 | 0 | 0 | 0 | 0 | 0 |
| 2.95 | 2.10 | 0.35 | 0.94 | 0.86 | 0.03 | 0.01 | 0 | 0 | 0 | 0 |
| 3.05 | 1.80 | 0.40 | 0.70 | 0.67 | 0.02 | 0.02 | 0.01 | 0 | 0 | 0 |
| 3.15 | 1.44 | 0.51 | 0.59 | 0.54 | 0.10 | 0.06 | 0.10 | 0 | 0 | 0 |
| 3.25 | 1.13 | 0.55 | 0.46 | 0.45 | 0.15 | 0.39 | 0.39 | 0 | 0.01 | 0.09 |
| 3.35 | 0.96 | 0.67 | 0.45 | 0.42 | 0.15 | 0.88 | 0.84 | 0 | 0.05 | 0.34 |
| 3.45 | 0.85 | 0.71 | 0.40 | 0.39 | 0.31 | 1.49 | 1.68 | 0.01 | 0.24 | 1.81 |
| 3.55 | 0.81 | 0.71 | 0.42 | 0.34 | 0.54 | 2.37 | 2.27 | 0.14 | 0.72 | 3.13 |
| 3.65 | 0.80 | 0.84 | 0.44 | 0.36 | 0.59 | 2.67 | 2.21 | 0.39 | 1.71 | 4.60 |
| 3.75 | 0.81 | 0.85 | 0.48 | 0.35 | 0.87 | 3.44 | 2.31 | 0.98 | 3.10 | 5.50 |
| 3.85 | 0.81 | 0.94 | 0.52 | 0.39 | 0.90 | 3.93 | 1.93 | 1.43 | 4.20 | 4.76 |
| 3.95 | 0.81 | 0.95 | 0.63 | 0.40 | 1.00 | 4.35 | 1.88 | 1.89 | 4.62 | 4.32 |
| 4.05 | 0.84 | 1.03 | 0.66 | 0.46 | 1.12 | 4.09 | 1.56 | 1.96 | 4.81 | 2.65 |
| 4.15 | 0.83 | 1.11 | 0.80 | 0.59 | 1.11 | 3.61 | 1.44 | 1.92 | 4.38 | 1.63 |
| 4.25 | 0.84 | 1.31 | 0.93 | 0.68 | 1.12 | 2.67 | 1.01 | 1.54 | 3.65 | 1.24 |
| 4.35 | 0.84 | 1.44 | 1.04 | 0.91 | 1.50 | 1.76 | 0.85 | 1.26 | 2.57 | 0.70 |
| 4.45 | 0.87 | 1.48 | 1.23 | 1.15 | 1.70 | 1.24 | 0.55 | 0.93 | 1.91 | 0.35 |
| 4.55 | 0.90 | 1.50 | 1.40 | 1.42 | 1.56 | 0.84 | 0.43 | 0.75 | 1.26 | 0.19 |
| 4.65 | 0.94 | 1.41 | 1.56 | 1.61 | 1.79 | 0.62 | 0.31 | 0.52 | 0.79 | 0.06 |
| 4.75 | 0.97 | 1.25 | 1.58 | 1.74 | 1.75 | 0.43 | 0.24 | 0.52 | 0.48 | 0.05 |
| 4.85 | 1.01 | 1.10 | 1.56 | 1.71 | 1.69 | 0.43 | 0.32 | 0.49 | 0.34 | 0.01 |
| 4.95 | 1.03 | 0.98 | 1.44 | 1.60 | 1.39 | 0.40 | 0.36 | 0.51 | 0.18 | 0.01 |
| 5.05 | 1.08 | 0.88 | 1.29 | 1.38 | 1.30 | 0.30 | 0.36 | 0.52 | 0.12 | 0.05 |
| 5.15 | 1.06 | 0.80 | 1.16 | 1.21 | 1.24 | 0.31 | 0.35 | 0.66 | 0.12 | 0.13 |
| 5.25 | 1.07 | 0.76 | 1.04 | 1.00 | 1.15 | 0.28 | 0.41 | 0.80 | 0.13 | 0.26 |
| 5.35 | 1.07 | 0.81 | 0.93 | 0.90 | 1.14 | 0.20 | 0.47 | 1.01 | 0.17 | 0.46 |
| 5.45 | 1.06 | 0.86 | 0.85 | 0.72 | 1.11 | 0.21 | 0.46 | 1.21 | 0.26 | 0.80 |
| 5.55 | 1.07 | 0.89 | 0.78 | 0.67 | 1.32 | 0.19 | 0.54 | 1.38 | 0.28 | 1.07 |
| 5.65 | 1.06 | 1.00 | 0.74 | 0.64 | 1.41 | 0.20 | 0.58 | 1.45 | 0.27 | 1.52 |
| 5.75 | 1.05 | 1.09 | 0.73 | 0.72 | 1.31 | 0.21 | 0.70 | 1.40 | 0.30 | 1.46 |
| 5.85 | 1.04 | 1.16 | 0.78 | 0.78 | 1.37 | 0.20 | 0.74 | 1.32 | 0.41 | 1.35 |
| 5.95 | 1.01 | 1.18 | 0.82 | 0.89 | 1.07 | 0.24 | 0.73 | 1.06 | 0.36 | 1.24 |

At 1800 K:

| r (Å) | O–O | O–Mo | O–La | O–Pr | Mo–Mo | Mo–La | Mo–Pr | La–La | La–Pr | Pr–Pr |
| --- | --- | --- | --- | --- | --- | --- | --- | --- | --- | --- |
| 1.15 | 0.01 | 0 | 0 | 0 | 0 | 0 | 0 | 0 | 0 | 0 |
| 1.25 | 0.06 | 0 | 0 | 0 | 0 | 0 | 0 | 0 | 0 | 0 |
| 1.35 | 0.12 | 0 | 0 | 0 | 0 | 0 | 0 | 0 | 0 | 0 |
| 1.45 | 0.29 | 0 | 0 | 0 | 0 | 0 | 0 | 0 | 0 | 0 |
| 1.55 | 0.19 | 0.08 | 0 | 0 | 0 | 0 | 0 | 0 | 0 | 0 |
| 1.65 | 0.07 | 2.78 | 0 | 0 | 0 | 0 | 0 | 0 | 0 | 0 |
| 1.75 | 0.01 | 9.17 | 0 | 0.02 | 0 | 0 | 0 | 0 | 0 | 0 |
| 1.85 | 0.01 | 6.89 | 0 | 0.05 | 0 | 0 | 0 | 0 | 0 | 0 |
| 1.95 | 0 | 2.82 | 0.04 | 0.28 | 0 | 0 | 0 | 0 | 0 | 0 |
| 2.05 | 0.01 | 1.14 | 0.30 | 0.87 | 0 | 0 | 0 | 0 | 0 | 0 |
| 2.15 | 0.04 | 0.62 | 1.03 | 1.97 | 0 | 0 | 0 | 0 | 0 | 0 |
| 2.25 | 0.12 | 0.37 | 2.16 | 3.03 | 0 | 0 | 0 | 0 | 0 | 0 |
| 2.35 | 0.34 | 0.30 | 3.08 | 3.60 | 0 | 0 | 0 | 0 | 0 | 0 |
| 2.45 | 0.72 | 0.22 | 3.22 | 3.29 | 0 | 0 | 0 | 0 | 0 | 0 |
| 2.55 | 1.18 | 0.17 | 2.92 | 2.75 | 0 | 0 | 0 | 0 | 0 | 0 |
| 2.65 | 1.64 | 0.20 | 2.36 | 1.99 | 0 | 0 | 0 | 0 | 0 | 0 |
| 2.75 | 1.97 | 0.22 | 1.79 | 1.48 | 0 | 0 | 0 | 0 | 0 | 0 |
| 2.85 | 2.14 | 0.23 | 1.33 | 1.14 | 0.02 | 0 | 0 | 0 | 0 | 0 |
| 2.95 | 1.97 | 0.29 | 1.03 | 0.81 | 0.02 | 0.01 | 0.01 | 0 | 0 | 0 |
| 3.05 | 1.75 | 0.35 | 0.84 | 0.69 | 0.08 | 0.10 | 0.10 | 0 | 0 | 0 |
| 3.15 | 1.46 | 0.42 | 0.70 | 0.65 | 0.07 | 0.24 | 0.26 | 0 | 0.01 | 0.10 |
| 3.25 | 1.21 | 0.49 | 0.64 | 0.51 | 0.18 | 0.61 | 0.60 | 0 | 0.01 | 0.15 |
| 3.35 | 1.05 | 0.60 | 0.54 | 0.48 | 0.27 | 1.18 | 1.18 | 0.05 | 0.17 | 0.93 |
| 3.45 | 0.93 | 0.65 | 0.54 | 0.45 | 0.29 | 1.83 | 1.63 | 0.12 | 0.55 | 1.88 |
| 3.55 | 0.87 | 0.71 | 0.52 | 0.44 | 0.44 | 2.43 | 1.97 | 0.35 | 1.10 | 2.93 |
| 3.65 | 0.83 | 0.84 | 0.52 | 0.48 | 0.55 | 2.58 | 2.11 | 0.60 | 2.11 | 4.34 |
| 3.75 | 0.82 | 0.88 | 0.56 | 0.46 | 0.59 | 3.24 | 2.15 | 0.94 | 2.81 | 4.60 |
| 3.85 | 0.81 | 0.95 | 0.57 | 0.49 | 0.90 | 3.40 | 1.99 | 1.19 | 3.49 | 4.92 |
| 3.95 | 0.81 | 1.01 | 0.63 | 0.51 | 0.88 | 3.39 | 1.87 | 1.35 | 3.88 | 3.63 |
| 4.05 | 0.82 | 1.09 | 0.73 | 0.56 | 1.02 | 3.46 | 1.57 | 1.46 | 3.98 | 2.71 |
| 4.15 | 0.81 | 1.20 | 0.79 | 0.61 | 1.00 | 3.12 | 1.32 | 1.49 | 3.58 | 2.15 |
| 4.25 | 0.85 | 1.31 | 0.88 | 0.75 | 0.99 | 2.74 | 0.94 | 1.40 | 3.16 | 1.39 |
| 4.35 | 0.86 | 1.37 | 0.99 | 0.94 | 1.20 | 2.07 | 0.75 | 1.09 | 2.72 | 0.95 |
| 4.45 | 0.88 | 1.34 | 1.12 | 1.06 | 1.34 | 1.52 | 0.54 | 1.07 | 2.06 | 0.69 |
| 4.55 | 0.93 | 1.37 | 1.22 | 1.19 | 1.42 | 1.14 | 0.50 | 1.00 | 1.69 | 0.41 |
| 4.65 | 0.95 | 1.28 | 1.34 | 1.35 | 1.47 | 0.91 | 0.40 | 0.92 | 1.22 | 0.22 |
| 4.75 | 0.98 | 1.17 | 1.35 | 1.48 | 1.42 | 0.69 | 0.40 | 0.80 | 0.87 | 0.14 |
| 4.85 | 0.99 | 1.10 | 1.45 | 1.47 | 1.44 | 0.61 | 0.34 | 0.71 | 0.70 | 0.07 |
| 4.95 | 1.03 | 0.98 | 1.42 | 1.48 | 1.61 | 0.47 | 0.37 | 0.67 | 0.42 | 0.08 |
| 5.05 | 1.02 | 0.94 | 1.38 | 1.37 | 1.57 | 0.39 | 0.39 | 0.74 | 0.36 | 0.18 |
| 5.15 | 1.05 | 0.87 | 1.25 | 1.29 | 1.51 | 0.35 | 0.38 | 0.83 | 0.28 | 0.22 |
| 5.25 | 1.07 | 0.87 | 1.17 | 1.12 | 1.47 | 0.35 | 0.36 | 0.92 | 0.24 | 0.42 |
| 5.35 | 1.08 | 0.90 | 1.04 | 1.03 | 1.37 | 0.28 | 0.40 | 0.83 | 0.23 | 0.54 |
| 5.45 | 1.07 | 0.93 | 0.95 | 0.94 | 1.49 | 0.26 | 0.47 | 0.93 | 0.25 | 0.82 |
| 5.55 | 1.07 | 0.98 | 0.88 | 0.85 | 1.43 | 0.28 | 0.46 | 1.06 | 0.24 | 0.93 |
| 5.65 | 1.07 | 1.00 | 0.80 | 0.82 | 1.31 | 0.24 | 0.61 | 1.19 | 0.32 | 1.06 |
| 5.75 | 1.05 | 1.07 | 0.80 | 0.81 | 1.38 | 0.26 | 0.62 | 1.15 | 0.34 | 1.08 |
| 5.85 | 1.03 | 1.09 | 0.80 | 0.84 | 1.24 | 0.29 | 0.71 | 1.13 | 0.38 | 1.12 |
| 5.95 | 1.04 | 1.14 | 0.83 | 0.88 | 1.15 | 0.27 | 0.86 | 0.97 | 0.32 | 1.12 |

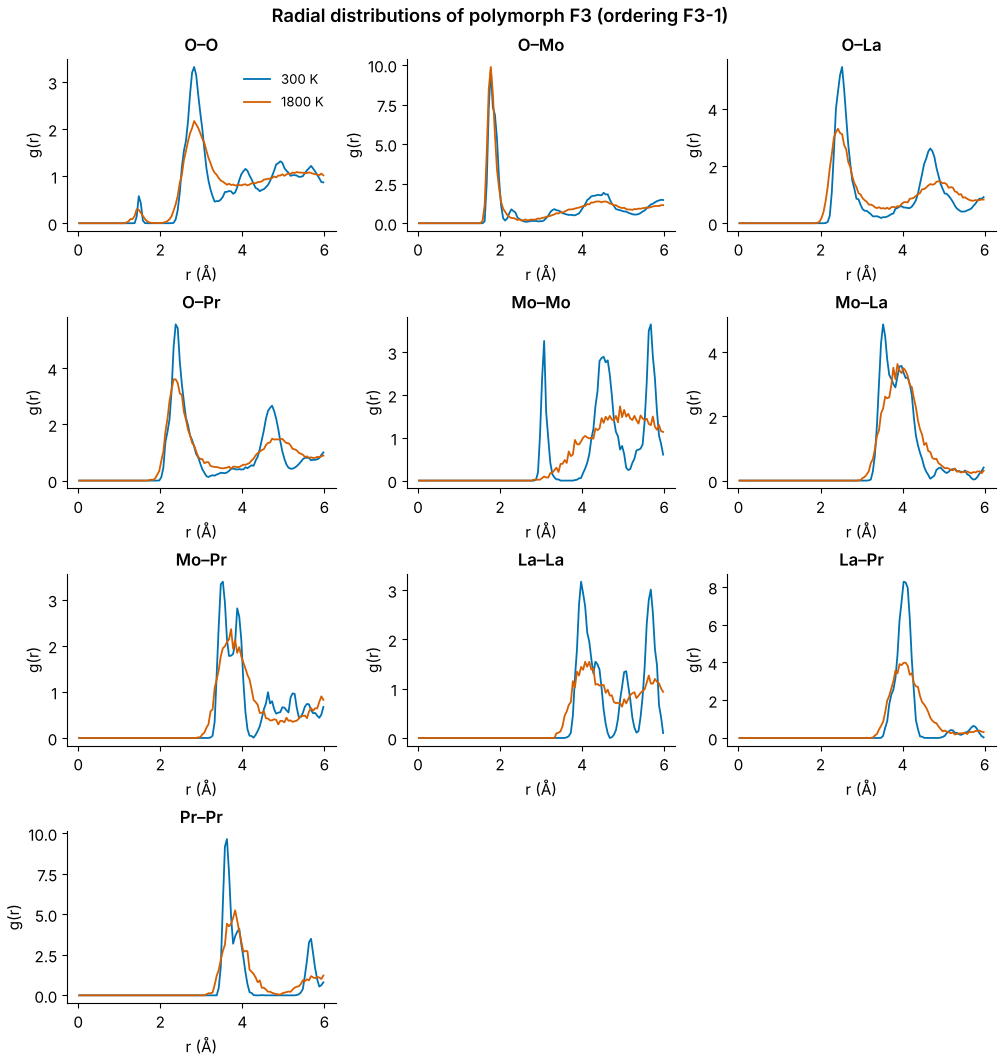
The radial distribution of each pair of elements in polymorph F3 (ordering F3-1), at 300 and 1800 K.

The number of neighbours is the integral of 4πr²ρ g(r) out to the minimum after the first peak, on the finer steps. A peak under 0.8 doesn't count, and a pair is left out unless g(r), smoothed, then falls to under 1 and under 0.6 of the peak within the range gathered.

| T (K) | Pair | Peak (Å) | Height | Minimum (Å) | Of the second round the first | Of the first round the second |
| --- | --- | --- | --- | --- | --- | --- |
| 300 | O–O | 2.83 | 3.3 | 3.40 | 8.45 | 8.45 |
| 675 | O–O | 2.83 | 2.8 | 3.50 | 8.64 | 8.64 |
| 1050 | O–O | 2.78 | 2.5 | 3.55 | 8.85 | 8.85 |
| 1425 | O–O | 2.78 | 2.3 | 3.90 | 10.85 | 10.85 |
| 1800 | O–O | 2.83 | 2.2 | 3.90 | 10.46 | 10.46 |
| 300 | O–Mo | 1.78 | 9.7 | 2.70 | 0.88 | 5.25 |
| 675 | O–Mo | 1.78 | 10.6 | 2.70 | 0.83 | 4.96 |
| 1050 | O–Mo | 1.78 | 10.1 | 2.65 | 0.80 | 4.78 |
| 1425 | O–Mo | 1.78 | 9.8 | 2.55 | 0.77 | 4.61 |
| 1800 | O–Mo | 1.78 | 9.9 | 2.60 | 0.77 | 4.64 |
| 300 | O–La | 2.53 | 5.5 | 3.50 | 1.56 | 9.33 |
| 675 | O–La | 2.43 | 4.8 | 3.35 | 1.45 | 8.70 |
| 1050 | O–La | 2.48 | 4.3 | 3.40 | 1.45 | 8.68 |
| 1425 | O–La | 2.43 | 3.9 | 3.50 | 1.47 | 8.83 |
| 1800 | O–La | 2.43 | 3.3 | 3.60 | 1.50 | 9.00 |
| 300 | O–Pr | 2.38 | 5.6 | 3.25 | 1.13 | 9.07 |
| 675 | O–Pr | 2.38 | 4.6 | 3.45 | 1.12 | 8.96 |
| 1050 | O–Pr | 2.43 | 4.1 | 3.55 | 1.13 | 9.07 |
| 1425 | O–Pr | 2.43 | 3.7 | 3.75 | 1.22 | 9.74 |
| 1800 | O–Pr | 2.33 | 3.6 | 3.55 | 1.11 | 8.87 |
| 300 | Mo–Mo | 3.08 | 3.3 | 3.60 | 0.50 | 0.50 |
| 675 | Mo–Mo | 4.73 | 2.5 | 5.25 | 4.35 | 4.35 |
| 1050 | Mo–Mo | 4.67 | 2.2 | 5.25 | 4.42 | 4.42 |
| 300 | Mo–La | 3.53 | 4.9 | 5.75 | 6.00 | 6.00 |
| 675 | Mo–La | 3.93 | 4.6 | 5.80 | 6.01 | 6.01 |
| 1050 | Mo–La | 3.98 | 4.7 | 5.85 | 6.05 | 6.05 |
| 1425 | Mo–La | 3.98 | 4.4 | 5.60 | 5.84 | 5.84 |
| 1800 | Mo–La | 3.88 | 3.6 | 5.70 | 5.85 | 5.85 |
| 675 | Mo–Pr | 3.58 | 3.6 | 4.60 | 2.05 | 2.74 |
| 1050 | Mo–Pr | 3.62 | 3.0 | 4.85 | 2.20 | 2.93 |
| 1425 | Mo–Pr | 3.73 | 2.5 | 4.80 | 2.16 | 2.87 |
| 1800 | Mo–Pr | 3.73 | 2.4 | 4.95 | 2.18 | 2.91 |
| 300 | La–La | 3.98 | 3.2 | 4.75 | 2.50 | 2.50 |
| 675 | La–La | 3.98 | 2.7 | 4.85 | 2.51 | 2.51 |
| 1050 | La–La | 3.93 | 2.5 | 4.90 | 2.51 | 2.51 |
| 1425 | La–La | 4.03 | 2.2 | 4.95 | 2.52 | 2.52 |
| 1800 | La–La | 4.08 | 1.5 | 5.00 | 2.54 | 2.54 |
| 300 | La–Pr | 4.03 | 8.3 | 4.75 | 4.25 | 5.67 |
| 675 | La–Pr | 3.98 | 6.8 | 4.95 | 4.25 | 5.67 |
| 1050 | La–Pr | 4.08 | 5.7 | 5.00 | 4.25 | 5.67 |
| 1425 | La–Pr | 4.03 | 4.9 | 5.15 | 4.25 | 5.66 |
| 1800 | La–Pr | 4.08 | 4.0 | 5.35 | 4.24 | 5.65 |
| 300 | Pr–Pr | 3.62 | 9.6 | 4.65 | 3.33 | 3.33 |
| 675 | Pr–Pr | 3.68 | 7.3 | 4.70 | 3.33 | 3.33 |
| 1050 | Pr–Pr | 3.73 | 6.1 | 4.85 | 3.33 | 3.33 |
| 1425 | Pr–Pr | 3.78 | 5.8 | 4.95 | 3.33 | 3.33 |
| 1800 | Pr–Pr | 3.83 | 5.2 | 4.90 | 3.32 | 3.32 |

#### Vibrational spectra

Each element's spectrum is the power of the Fourier transform of its velocities, in overlapping windows of 4 ps, with the frequencies corrected for the time step. For comparison the 1260 harmonic modes of the same box were found at 0 K by finite displacements, up to 29.9 THz, and none is imaginary beyond 0.3i THz. The difference between the two is from expansion and anharmonic motion.

The spectrum of O in 1/THz, smoothed by a Gaussian of σ = 0.30 THz, up to 34.2 THz and without the empty rows:

| THz | Harmonic | 300 K | 675 K | 1050 K | 1425 K | 1800 K |
| --- | --- | --- | --- | --- | --- | --- |
| 0.25 | 0.001 | 0.001 | 0.001 | 0.002 | 0.005 | 0.010 |
| 0.75 | 0.001 | 0.003 | 0.005 | 0.007 | 0.013 | 0.020 |
| 1.25 | 0.007 | 0.011 | 0.013 | 0.016 | 0.023 | 0.031 |
| 1.75 | 0.015 | 0.017 | 0.021 | 0.025 | 0.031 | 0.038 |
| 2.25 | 0.019 | 0.021 | 0.027 | 0.031 | 0.037 | 0.042 |
| 2.75 | 0.022 | 0.026 | 0.031 | 0.035 | 0.042 | 0.047 |
| 3.25 | 0.028 | 0.033 | 0.035 | 0.039 | 0.045 | 0.050 |
| 3.75 | 0.035 | 0.038 | 0.041 | 0.044 | 0.048 | 0.052 |
| 4.25 | 0.042 | 0.044 | 0.045 | 0.047 | 0.051 | 0.052 |
| 4.75 | 0.048 | 0.049 | 0.047 | 0.048 | 0.054 | 0.053 |
| 5.25 | 0.049 | 0.048 | 0.049 | 0.051 | 0.054 | 0.053 |
| 5.75 | 0.049 | 0.051 | 0.051 | 0.053 | 0.053 | 0.052 |
| 6.25 | 0.053 | 0.055 | 0.055 | 0.056 | 0.053 | 0.051 |
| 6.75 | 0.054 | 0.054 | 0.057 | 0.057 | 0.053 | 0.050 |
| 7.25 | 0.062 | 0.055 | 0.057 | 0.056 | 0.056 | 0.052 |
| 7.75 | 0.058 | 0.053 | 0.058 | 0.059 | 0.059 | 0.056 |
| 8.25 | 0.053 | 0.054 | 0.064 | 0.065 | 0.064 | 0.061 |
| 8.75 | 0.055 | 0.059 | 0.069 | 0.071 | 0.070 | 0.067 |
| 9.25 | 0.069 | 0.067 | 0.073 | 0.076 | 0.075 | 0.074 |
| 9.75 | 0.081 | 0.080 | 0.078 | 0.078 | 0.080 | 0.079 |
| 10.25 | 0.093 | 0.089 | 0.083 | 0.081 | 0.083 | 0.080 |
| 10.75 | 0.082 | 0.087 | 0.086 | 0.084 | 0.081 | 0.078 |
| 11.25 | 0.086 | 0.083 | 0.085 | 0.082 | 0.075 | 0.071 |
| 11.75 | 0.075 | 0.076 | 0.077 | 0.073 | 0.064 | 0.061 |
| 12.25 | 0.072 | 0.073 | 0.067 | 0.062 | 0.054 | 0.051 |
| 12.75 | 0.069 | 0.062 | 0.057 | 0.053 | 0.046 | 0.043 |
| 13.25 | 0.045 | 0.054 | 0.047 | 0.044 | 0.039 | 0.037 |
| 13.75 | 0.047 | 0.053 | 0.040 | 0.038 | 0.034 | 0.032 |
| 14.25 | 0.044 | 0.043 | 0.036 | 0.034 | 0.031 | 0.029 |
| 14.75 | 0.042 | 0.036 | 0.034 | 0.029 | 0.027 | 0.026 |
| 15.25 | 0.035 | 0.033 | 0.030 | 0.025 | 0.024 | 0.023 |
| 15.75 | 0.031 | 0.031 | 0.024 | 0.022 | 0.020 | 0.020 |
| 16.25 | 0.037 | 0.026 | 0.019 | 0.018 | 0.018 | 0.018 |
| 16.75 | 0.022 | 0.018 | 0.016 | 0.015 | 0.016 | 0.016 |
| 17.25 | 0.009 | 0.015 | 0.015 | 0.014 | 0.015 | 0.014 |
| 17.75 | 0.014 | 0.016 | 0.016 | 0.015 | 0.013 | 0.013 |
| 18.25 | 0.018 | 0.016 | 0.015 | 0.014 | 0.013 | 0.012 |
| 18.75 | 0.014 | 0.016 | 0.014 | 0.012 | 0.012 | 0.012 |
| 19.25 | 0.014 | 0.017 | 0.013 | 0.012 | 0.012 | 0.012 |
| 19.75 | 0.018 | 0.015 | 0.012 | 0.012 | 0.012 | 0.012 |
| 20.25 | 0.013 | 0.012 | 0.011 | 0.012 | 0.012 | 0.013 |
| 20.75 | 0.007 | 0.013 | 0.010 | 0.012 | 0.012 | 0.014 |
| 21.25 | 0.020 | 0.016 | 0.011 | 0.013 | 0.014 | 0.015 |
| 21.75 | 0.022 | 0.016 | 0.014 | 0.016 | 0.016 | 0.017 |
| 22.25 | 0.021 | 0.016 | 0.017 | 0.018 | 0.018 | 0.020 |
| 22.75 | 0.013 | 0.017 | 0.019 | 0.021 | 0.021 | 0.021 |
| 23.25 | 0.018 | 0.016 | 0.019 | 0.024 | 0.023 | 0.022 |
| 23.75 | 0.014 | 0.015 | 0.021 | 0.025 | 0.024 | 0.023 |
| 24.25 | 0.014 | 0.017 | 0.025 | 0.026 | 0.024 | 0.024 |
| 24.75 | 0.016 | 0.023 | 0.027 | 0.026 | 0.024 | 0.024 |
| 25.25 | 0.022 | 0.031 | 0.026 | 0.024 | 0.022 | 0.023 |
| 25.75 | 0.027 | 0.023 | 0.024 | 0.020 | 0.021 | 0.022 |
| 26.25 | 0.037 | 0.020 | 0.021 | 0.020 | 0.020 | 0.022 |
| 26.75 | 0.021 | 0.021 | 0.019 | 0.021 | 0.019 | 0.020 |
| 27.25 | 0.024 | 0.022 | 0.020 | 0.018 | 0.016 | 0.017 |
| 27.75 | 0.019 | 0.015 | 0.014 | 0.011 | 0.012 | 0.012 |
| 28.25 | 0.002 | 0.004 | 0.008 | 0.007 | 0.010 | 0.008 |
| 28.75 | 0.000 | 0.002 | 0.008 | 0.007 | 0.008 | 0.006 |
| 29.25 | 0.004 | 0.009 | 0.008 | 0.007 | 0.006 | 0.004 |
| 29.75 | 0.015 | 0.009 | 0.005 | 0.005 | 0.003 | 0.003 |
| 30.25 | 0.004 | 0.002 | 0.002 | 0.002 | 0.002 | 0.002 |
| 30.75 | 0.000 | 0.000 | 0.001 | 0.001 | 0.001 | 0.001 |
| 31.25 | 0.000 | 0.000 | 0.001 | 0.001 | 0.001 | 0.001 |
| 31.75 | 0.000 | 0.000 | 0.001 | 0.001 | 0.001 | 0.001 |
| 32.25 | 0.000 | 0.000 | 0.001 | 0.001 | 0.001 | 0.001 |
| 32.75 | 0.000 | 0.000 | 0.001 | 0.001 | 0.001 | 0.001 |
| 33.25 | 0.000 | 0.000 | 0.000 | 0.001 | 0.001 | 0.001 |
| 33.75 | 0.000 | 0.000 | 0.000 | 0.001 | 0.001 | 0.001 |
| 34.25 | 0.000 | 0.000 | 0.000 | 0.001 | 0.001 | 0.001 |

The spectrum of Mo in 1/THz, smoothed by a Gaussian of σ = 0.30 THz, up to 34.2 THz and without the empty rows:

| THz | Harmonic | 300 K | 675 K | 1050 K | 1425 K | 1800 K |
| --- | --- | --- | --- | --- | --- | --- |
| 0.25 | 0.005 | 0.002 | 0.003 | 0.005 | 0.011 | 0.020 |
| 0.75 | 0.006 | 0.013 | 0.018 | 0.026 | 0.041 | 0.059 |
| 1.25 | 0.041 | 0.050 | 0.058 | 0.071 | 0.085 | 0.105 |
| 1.75 | 0.081 | 0.083 | 0.099 | 0.111 | 0.120 | 0.130 |
| 2.25 | 0.105 | 0.109 | 0.131 | 0.139 | 0.141 | 0.143 |
| 2.75 | 0.125 | 0.131 | 0.146 | 0.151 | 0.152 | 0.152 |
| 3.25 | 0.142 | 0.145 | 0.147 | 0.151 | 0.143 | 0.143 |
| 3.75 | 0.142 | 0.140 | 0.146 | 0.145 | 0.130 | 0.119 |
| 4.25 | 0.134 | 0.128 | 0.132 | 0.125 | 0.112 | 0.096 |
| 4.75 | 0.115 | 0.110 | 0.103 | 0.095 | 0.091 | 0.075 |
| 5.25 | 0.098 | 0.095 | 0.082 | 0.075 | 0.070 | 0.061 |
| 5.75 | 0.088 | 0.084 | 0.066 | 0.062 | 0.056 | 0.052 |
| 6.25 | 0.071 | 0.071 | 0.054 | 0.050 | 0.046 | 0.045 |
| 6.75 | 0.054 | 0.054 | 0.046 | 0.042 | 0.039 | 0.037 |
| 7.25 | 0.045 | 0.041 | 0.039 | 0.035 | 0.035 | 0.034 |
| 7.75 | 0.036 | 0.036 | 0.034 | 0.031 | 0.032 | 0.034 |
| 8.25 | 0.039 | 0.039 | 0.033 | 0.031 | 0.033 | 0.034 |
| 8.75 | 0.040 | 0.040 | 0.031 | 0.033 | 0.035 | 0.036 |
| 9.25 | 0.034 | 0.035 | 0.031 | 0.034 | 0.036 | 0.038 |
| 9.75 | 0.034 | 0.034 | 0.033 | 0.034 | 0.039 | 0.041 |
| 10.25 | 0.034 | 0.036 | 0.037 | 0.036 | 0.041 | 0.041 |
| 10.75 | 0.034 | 0.039 | 0.039 | 0.037 | 0.038 | 0.037 |
| 11.25 | 0.048 | 0.043 | 0.038 | 0.034 | 0.032 | 0.030 |
| 11.75 | 0.038 | 0.035 | 0.030 | 0.027 | 0.024 | 0.023 |
| 12.25 | 0.026 | 0.027 | 0.022 | 0.019 | 0.017 | 0.017 |
| 12.75 | 0.020 | 0.018 | 0.015 | 0.013 | 0.012 | 0.012 |
| 13.25 | 0.010 | 0.012 | 0.010 | 0.009 | 0.009 | 0.010 |
| 13.75 | 0.008 | 0.009 | 0.007 | 0.007 | 0.007 | 0.008 |
| 14.25 | 0.006 | 0.006 | 0.006 | 0.006 | 0.006 | 0.007 |
| 14.75 | 0.005 | 0.005 | 0.005 | 0.005 | 0.006 | 0.006 |
| 15.25 | 0.003 | 0.004 | 0.005 | 0.005 | 0.005 | 0.006 |
| 15.75 | 0.004 | 0.005 | 0.005 | 0.005 | 0.005 | 0.006 |
| 16.25 | 0.006 | 0.005 | 0.005 | 0.005 | 0.006 | 0.006 |
| 16.75 | 0.004 | 0.004 | 0.006 | 0.006 | 0.007 | 0.006 |
| 17.25 | 0.003 | 0.005 | 0.007 | 0.007 | 0.007 | 0.006 |
| 17.75 | 0.008 | 0.008 | 0.009 | 0.009 | 0.007 | 0.007 |
| 18.25 | 0.012 | 0.010 | 0.010 | 0.009 | 0.008 | 0.007 |
| 18.75 | 0.010 | 0.011 | 0.011 | 0.009 | 0.009 | 0.008 |
| 19.25 | 0.010 | 0.012 | 0.010 | 0.009 | 0.009 | 0.008 |
| 19.75 | 0.013 | 0.011 | 0.010 | 0.010 | 0.009 | 0.009 |
| 20.25 | 0.010 | 0.009 | 0.009 | 0.010 | 0.010 | 0.011 |
| 20.75 | 0.007 | 0.013 | 0.009 | 0.010 | 0.011 | 0.012 |
| 21.25 | 0.021 | 0.016 | 0.010 | 0.011 | 0.013 | 0.014 |
| 21.75 | 0.020 | 0.013 | 0.013 | 0.014 | 0.015 | 0.017 |
| 22.25 | 0.013 | 0.011 | 0.016 | 0.018 | 0.019 | 0.020 |
| 22.75 | 0.006 | 0.010 | 0.018 | 0.023 | 0.023 | 0.022 |
| 23.25 | 0.008 | 0.010 | 0.020 | 0.027 | 0.026 | 0.023 |
| 23.75 | 0.009 | 0.012 | 0.023 | 0.029 | 0.026 | 0.024 |
| 24.25 | 0.013 | 0.018 | 0.027 | 0.028 | 0.026 | 0.024 |
| 24.75 | 0.021 | 0.023 | 0.027 | 0.024 | 0.024 | 0.023 |
| 25.25 | 0.029 | 0.027 | 0.023 | 0.020 | 0.019 | 0.020 |
| 25.75 | 0.025 | 0.023 | 0.019 | 0.014 | 0.015 | 0.016 |
| 26.25 | 0.024 | 0.018 | 0.014 | 0.011 | 0.012 | 0.013 |
| 26.75 | 0.016 | 0.016 | 0.010 | 0.010 | 0.009 | 0.010 |
| 27.25 | 0.013 | 0.011 | 0.009 | 0.007 | 0.007 | 0.008 |
| 27.75 | 0.003 | 0.004 | 0.006 | 0.004 | 0.006 | 0.006 |
| 28.25 | 0.000 | 0.001 | 0.005 | 0.004 | 0.006 | 0.005 |
| 28.75 | 0.000 | 0.002 | 0.007 | 0.006 | 0.006 | 0.004 |
| 29.25 | 0.004 | 0.008 | 0.007 | 0.006 | 0.004 | 0.002 |
| 29.75 | 0.016 | 0.009 | 0.004 | 0.004 | 0.002 | 0.001 |
| 30.25 | 0.005 | 0.002 | 0.001 | 0.002 | 0.001 | 0.001 |
| 30.75 | 0.000 | 0.000 | 0.001 | 0.001 | 0.001 | 0.001 |
| 31.25 | 0.000 | 0.000 | 0.000 | 0.000 | 0.001 | 0.001 |
| 31.75 | 0.000 | 0.000 | 0.000 | 0.000 | 0.000 | 0.001 |

The spectrum of La in 1/THz, smoothed by a Gaussian of σ = 0.30 THz, up to 34.2 THz and without the empty rows:

| THz | Harmonic | 300 K | 675 K | 1050 K | 1425 K | 1800 K |
| --- | --- | --- | --- | --- | --- | --- |
| 0.25 | 0.007 | 0.003 | 0.004 | 0.005 | 0.011 | 0.026 |
| 0.75 | 0.011 | 0.020 | 0.022 | 0.028 | 0.048 | 0.086 |
| 1.25 | 0.066 | 0.074 | 0.074 | 0.091 | 0.120 | 0.163 |
| 1.75 | 0.146 | 0.142 | 0.149 | 0.174 | 0.199 | 0.219 |
| 2.25 | 0.221 | 0.213 | 0.236 | 0.245 | 0.259 | 0.253 |
| 2.75 | 0.267 | 0.270 | 0.286 | 0.289 | 0.282 | 0.251 |
| 3.25 | 0.290 | 0.291 | 0.277 | 0.273 | 0.247 | 0.213 |
| 3.75 | 0.249 | 0.242 | 0.230 | 0.217 | 0.194 | 0.173 |
| 4.25 | 0.188 | 0.188 | 0.172 | 0.165 | 0.152 | 0.140 |
| 4.75 | 0.157 | 0.155 | 0.138 | 0.133 | 0.122 | 0.112 |
| 5.25 | 0.118 | 0.120 | 0.116 | 0.106 | 0.096 | 0.088 |
| 5.75 | 0.089 | 0.086 | 0.086 | 0.074 | 0.069 | 0.065 |
| 6.25 | 0.054 | 0.054 | 0.055 | 0.048 | 0.044 | 0.046 |
| 6.75 | 0.026 | 0.031 | 0.034 | 0.032 | 0.031 | 0.031 |
| 7.25 | 0.019 | 0.020 | 0.022 | 0.022 | 0.022 | 0.023 |
| 7.75 | 0.013 | 0.014 | 0.016 | 0.016 | 0.017 | 0.017 |
| 8.25 | 0.009 | 0.011 | 0.012 | 0.012 | 0.013 | 0.013 |
| 8.75 | 0.008 | 0.009 | 0.010 | 0.009 | 0.010 | 0.010 |
| 9.25 | 0.007 | 0.007 | 0.008 | 0.008 | 0.008 | 0.009 |
| 9.75 | 0.005 | 0.006 | 0.007 | 0.007 | 0.007 | 0.007 |
| 10.25 | 0.005 | 0.005 | 0.006 | 0.006 | 0.006 | 0.006 |
| 10.75 | 0.004 | 0.005 | 0.005 | 0.005 | 0.006 | 0.006 |
| 11.25 | 0.005 | 0.005 | 0.005 | 0.005 | 0.005 | 0.005 |
| 11.75 | 0.005 | 0.004 | 0.004 | 0.004 | 0.004 | 0.004 |
| 12.25 | 0.003 | 0.003 | 0.004 | 0.003 | 0.003 | 0.003 |
| 12.75 | 0.002 | 0.003 | 0.003 | 0.003 | 0.003 | 0.003 |
| 13.25 | 0.002 | 0.003 | 0.003 | 0.002 | 0.002 | 0.003 |
| 13.75 | 0.002 | 0.003 | 0.002 | 0.002 | 0.002 | 0.002 |
| 14.25 | 0.003 | 0.003 | 0.002 | 0.002 | 0.002 | 0.002 |
| 14.75 | 0.003 | 0.002 | 0.001 | 0.001 | 0.002 | 0.002 |
| 15.25 | 0.001 | 0.001 | 0.001 | 0.001 | 0.001 | 0.002 |
| 15.75 | 0.001 | 0.001 | 0.001 | 0.001 | 0.001 | 0.001 |
| 16.25 | 0.001 | 0.001 | 0.001 | 0.001 | 0.001 | 0.001 |
| 16.75 | 0.001 | 0.001 | 0.001 | 0.001 | 0.001 | 0.001 |
| 17.25 | 0.000 | 0.000 | 0.001 | 0.001 | 0.001 | 0.001 |
| 17.75 | 0.000 | 0.000 | 0.001 | 0.001 | 0.001 | 0.001 |
| 18.25 | 0.000 | 0.000 | 0.001 | 0.001 | 0.001 | 0.001 |
| 18.75 | 0.000 | 0.000 | 0.000 | 0.000 | 0.001 | 0.001 |
| 19.25 | 0.000 | 0.000 | 0.000 | 0.000 | 0.000 | 0.001 |

The spectrum of Pr in 1/THz, smoothed by a Gaussian of σ = 0.30 THz, up to 34.2 THz and without the empty rows:

| THz | Harmonic | 300 K | 675 K | 1050 K | 1425 K | 1800 K |
| --- | --- | --- | --- | --- | --- | --- |
| 0.25 | 0.007 | 0.003 | 0.004 | 0.004 | 0.008 | 0.017 |
| 0.75 | 0.009 | 0.016 | 0.023 | 0.027 | 0.036 | 0.063 |
| 1.25 | 0.053 | 0.066 | 0.071 | 0.088 | 0.094 | 0.128 |
| 1.75 | 0.120 | 0.125 | 0.130 | 0.155 | 0.166 | 0.188 |
| 2.25 | 0.183 | 0.183 | 0.210 | 0.223 | 0.230 | 0.230 |
| 2.75 | 0.268 | 0.239 | 0.269 | 0.260 | 0.261 | 0.243 |
| 3.25 | 0.247 | 0.242 | 0.246 | 0.228 | 0.225 | 0.211 |
| 3.75 | 0.181 | 0.181 | 0.176 | 0.175 | 0.181 | 0.169 |
| 4.25 | 0.126 | 0.140 | 0.143 | 0.153 | 0.161 | 0.147 |
| 4.75 | 0.137 | 0.144 | 0.153 | 0.151 | 0.150 | 0.135 |
| 5.25 | 0.154 | 0.167 | 0.164 | 0.142 | 0.127 | 0.119 |
| 5.75 | 0.155 | 0.151 | 0.128 | 0.104 | 0.095 | 0.089 |
| 6.25 | 0.105 | 0.098 | 0.075 | 0.069 | 0.061 | 0.059 |
| 6.75 | 0.056 | 0.059 | 0.043 | 0.049 | 0.041 | 0.040 |
| 7.25 | 0.038 | 0.038 | 0.028 | 0.032 | 0.030 | 0.028 |
| 7.75 | 0.030 | 0.025 | 0.021 | 0.022 | 0.022 | 0.021 |
| 8.25 | 0.017 | 0.018 | 0.018 | 0.017 | 0.016 | 0.016 |
| 8.75 | 0.016 | 0.016 | 0.015 | 0.015 | 0.013 | 0.013 |
| 9.25 | 0.016 | 0.013 | 0.012 | 0.012 | 0.011 | 0.011 |
| 9.75 | 0.013 | 0.011 | 0.011 | 0.010 | 0.010 | 0.009 |
| 10.25 | 0.009 | 0.010 | 0.009 | 0.009 | 0.008 | 0.008 |
| 10.75 | 0.008 | 0.008 | 0.007 | 0.008 | 0.007 | 0.007 |
| 11.25 | 0.007 | 0.007 | 0.006 | 0.006 | 0.006 | 0.006 |
| 11.75 | 0.005 | 0.005 | 0.005 | 0.005 | 0.005 | 0.005 |
| 12.25 | 0.004 | 0.005 | 0.004 | 0.004 | 0.004 | 0.005 |
| 12.75 | 0.004 | 0.004 | 0.004 | 0.004 | 0.004 | 0.004 |
| 13.25 | 0.003 | 0.004 | 0.003 | 0.003 | 0.003 | 0.004 |
| 13.75 | 0.003 | 0.004 | 0.003 | 0.003 | 0.003 | 0.003 |
| 14.25 | 0.003 | 0.003 | 0.002 | 0.003 | 0.003 | 0.003 |
| 14.75 | 0.003 | 0.002 | 0.002 | 0.002 | 0.002 | 0.002 |
| 15.25 | 0.002 | 0.002 | 0.002 | 0.002 | 0.002 | 0.002 |
| 15.75 | 0.002 | 0.002 | 0.002 | 0.002 | 0.002 | 0.002 |
| 16.25 | 0.003 | 0.002 | 0.001 | 0.001 | 0.001 | 0.002 |
| 16.75 | 0.001 | 0.001 | 0.001 | 0.001 | 0.001 | 0.001 |
| 17.25 | 0.000 | 0.001 | 0.001 | 0.001 | 0.001 | 0.001 |
| 17.75 | 0.000 | 0.001 | 0.001 | 0.001 | 0.001 | 0.001 |
| 18.25 | 0.001 | 0.001 | 0.001 | 0.001 | 0.001 | 0.001 |
| 18.75 | 0.001 | 0.001 | 0.001 | 0.001 | 0.001 | 0.001 |
| 19.25 | 0.001 | 0.001 | 0.001 | 0.001 | 0.001 | 0.001 |
| 19.75 | 0.001 | 0.001 | 0.000 | 0.001 | 0.001 | 0.001 |
| 20.25 | 0.000 | 0.000 | 0.000 | 0.000 | 0.000 | 0.001 |

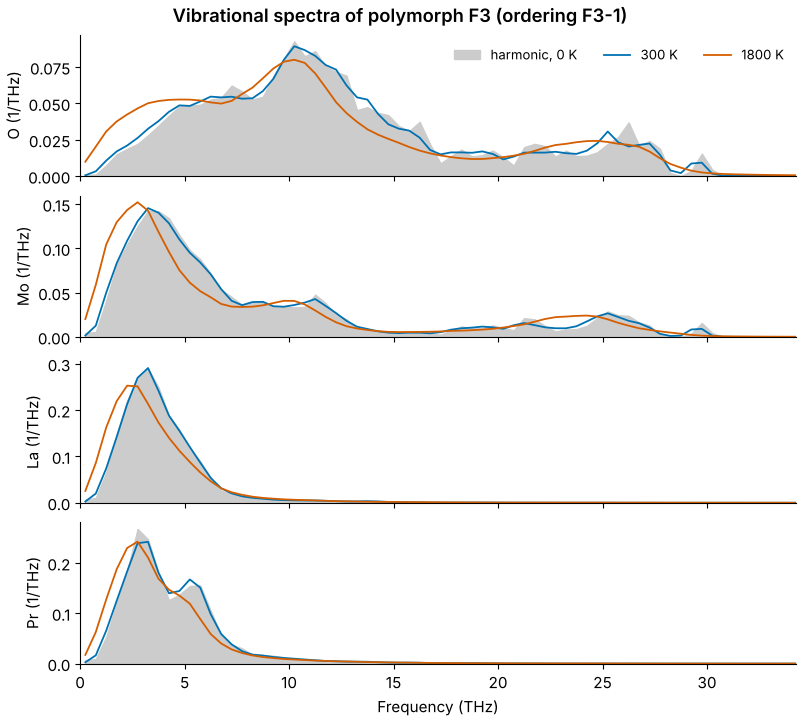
Each element's vibrational spectrum in polymorph F3 (ordering F3-1), from its velocities at 300 and 1800 K, over the harmonic spectrum of the same box at 0 K (grey). Each curve has an area of 1.

Each element's mean frequency is the first moment of its spectrum before smoothing, from 0.2 THz to a quarter above the highest harmonic mode. Broad tails count in it, so it can rise while the peaks fall. The table has it in THz, with the error from the scatter between parts of the run, and its change from the harmonic one.

| Element | Harmonic | 300 K | 675 K | 1050 K | 1425 K | 1800 K |
| --- | --- | --- | --- | --- | --- | --- |
| O | 12.53 | 12.33 ± 0.06 (−1.6%) | 12.15 ± 0.02 (−3.0%) | 11.99 ± 0.07 (−4.3%) | 11.65 ± 0.06 (−7.0%) | 11.51 ± 0.01 (−8.2%) |
| Mo | 8.53 | 8.45 ± 0.08 (−1.0%) | 8.43 ± 0.05 (−1.2%) | 8.29 ± 0.08 (−2.8%) | 8.21 ± 0.08 (−3.8%) | 8.05 ± 0.03 (−5.7%) |
| La | 3.86 | 3.89 ± 0.01 (+0.8%) | 3.87 ± 0.03 (+0.3%) | 3.77 ± 0.02 (−2.4%) | 3.66 ± 0.03 (−5.3%) | 3.54 ± 0.01 (−8.3%) |
| Pr | 4.35 | 4.36 ± 0.02 (+0.2%) | 4.18 ± 0.01 (−4.1%) | 4.11 ± 0.03 (−5.5%) | 4.01 ± 0.01 (−7.9%) | 3.89 ± 0.06 (−10.8%) |

In the heating the potential warned, for 94% of the configurations, that its answers are less reliable.

In the runs beside the melt the potential warned, for 93% of the configurations, that its answers are less reliable.

In the runs at fixed temperatures the potential warned, for 100% of the configurations, that its answers are less reliable.

### Ordering F3-2

#### The box

Relaxed again in the learned potential, the cell has 35 atoms, with a = 5.662, b = 9.079 and c = 10.441 Å, α = 111.2°, β = 104.3° and γ = 91.0°. Its volume is 13.753 Å³ per atom, 0.1% more than in r²SCAN+rVV10. This is the smallest cell with its shortest edges, and all directions below refer to it.

| Atom | Element | x | y | z |
| --- | --- | --- | --- | --- |
| 1 | O | 0.9344 | 0.8862 | 0.3412 |
| 2 | O | 0.6485 | 0.8112 | 0.5384 |
| 3 | O | 0.2516 | 0.5885 | 0.2839 |
| 4 | O | 0.0452 | 0.2190 | 0.4555 |
| 5 | O | 0.3500 | 0.5476 | 0.0068 |
| 6 | O | 0.8926 | 0.5423 | 0.0027 |
| 7 | O | 0.8492 | 0.5217 | 0.5444 |
| 8 | O | 0.4559 | 0.2312 | 0.4007 |
| 9 | O | 0.3687 | 0.0640 | 0.5358 |
| 10 | O | 0.3785 | 0.5292 | 0.6024 |
| 11 | O | 0.3762 | 0.3110 | 0.0910 |
| 12 | O | 0.6888 | 0.3303 | 0.6940 |
| 13 | O | 0.9357 | 0.3083 | 0.0872 |
| 14 | O | 0.7628 | 0.0660 | 0.7996 |
| 15 | O | 0.8017 | 0.7820 | 0.8719 |
| 16 | O | 0.2979 | 0.7823 | 0.8734 |
| 17 | O | 0.2277 | 0.3333 | 0.7204 |
| 18 | O | 0.6103 | 0.0528 | 0.0169 |
| 19 | O | 0.1362 | 0.7844 | 0.5494 |
| 20 | O | 0.3870 | 0.8673 | 0.2603 |
| 21 | O | 0.0331 | 0.0494 | 0.1923 |
| 22 | O | 0.4998 | 0.0331 | 0.1244 |
| 23 | O | 0.7619 | 0.5598 | 0.2881 |
| 24 | O | 0.2479 | 0.0596 | 0.7907 |
| 25 | Mo | 0.1704 | 0.4710 | 0.1093 |
| 26 | Mo | 0.8462 | 0.6707 | 0.4729 |
| 27 | Mo | 0.3821 | 0.3292 | 0.5729 |
| 28 | Mo | 0.2035 | 0.9982 | 0.3453 |
| 29 | La | 0.5618 | 0.2936 | 0.9017 |
| 30 | La | 0.6508 | 0.7813 | 0.0783 |
| 31 | La | 0.9245 | 0.0814 | 0.6095 |
| 32 | La | 0.7603 | 0.2701 | 0.2686 |
| 33 | Pr | 0.0207 | 0.5658 | 0.8054 |
| 34 | Pr | 0.0960 | 0.0346 | 0.9743 |
| 35 | Pr | 0.4861 | 0.8637 | 0.7484 |

It was repeated 3×2×2 times, which gives 420 atoms and a box 16.3 Å wide at its narrowest. The time step was 2 fs, set by the lightest atom.

#### Heating until it flows

Three independent runs began at 100 K and were heated at 20 K/ps at zero pressure, with the cell free to change size and shape. The first run's table has every element. Each row is a mean over 2 ps. An element's order is the projection of its 20 strongest Bragg amplitudes on those of the crystal at rest, Re Σ F(hkl) F₀(hkl)* / Σ |F₀(hkl)|². Vibration lowers it gently, and melting takes it to 0. Its move is the mean squared shift, in Å², of its atoms' mean positions since two rows before. The order counts as lost from where its mean over the atoms stays under 0.25, which sliding layers or turning groups can bring about too. The box flows from where every element's move stays over 1.5 Å².

| T (K) | Enthalpy (meV/atom) | V (Å³/atom) | O order | Mo order | La order | Pr order | Mean order | O move | Mo move | La move | Pr move |
| --- | --- | --- | --- | --- | --- | --- | --- | --- | --- | --- | --- |
| 120 | 0.0 | 13.810 | 0.99 | 1.00 | 0.99 | 0.99 | 0.99 | 0.00 | 0.00 | 0.00 | 0.00 |
| 160 | 9.4 | 13.855 | 0.99 | 0.99 | 0.99 | 0.99 | 0.99 | 0.00 | 0.00 | 0.00 | 0.00 |
| 200 | 19.9 | 13.856 | 0.98 | 0.99 | 0.99 | 0.99 | 0.98 | 0.00 | 0.00 | 0.00 | 0.00 |
| 240 | 31.7 | 13.911 | 0.98 | 0.99 | 0.99 | 0.99 | 0.98 | 0.00 | 0.00 | 0.00 | 0.00 |
| 280 | 43.0 | 13.939 | 0.97 | 0.99 | 0.98 | 0.99 | 0.98 | 0.00 | 0.00 | 0.00 | 0.00 |
| 320 | 50.6 | 13.967 | 0.97 | 0.98 | 0.98 | 0.99 | 0.97 | 0.00 | 0.00 | 0.00 | 0.00 |
| 360 | 62.1 | 13.941 | 0.96 | 0.99 | 0.99 | 0.99 | 0.97 | 0.00 | 0.00 | 0.00 | 0.00 |
| 400 | 71.7 | 13.958 | 0.95 | 0.98 | 0.98 | 0.99 | 0.96 | 0.00 | 0.00 | 0.00 | 0.00 |
| 440 | 84.2 | 13.977 | 0.95 | 0.98 | 0.98 | 0.99 | 0.96 | 0.00 | 0.00 | 0.00 | 0.00 |
| 480 | 96.1 | 14.019 | 0.95 | 0.98 | 0.97 | 0.98 | 0.96 | 0.00 | 0.00 | 0.00 | 0.00 |
| 520 | 106.7 | 14.084 | 0.94 | 0.98 | 0.97 | 0.98 | 0.95 | 0.00 | 0.00 | 0.00 | 0.00 |
| 560 | 119.8 | 14.117 | 0.94 | 0.97 | 0.97 | 0.98 | 0.95 | 0.00 | 0.00 | 0.00 | 0.00 |
| 600 | 127.5 | 14.094 | 0.92 | 0.96 | 0.96 | 0.98 | 0.93 | 0.03 | 0.01 | 0.00 | 0.00 |
| 640 | 135.5 | 14.100 | 0.91 | 0.96 | 0.96 | 0.97 | 0.93 | 0.02 | 0.01 | 0.00 | 0.00 |
| 680 | 150.6 | 14.139 | 0.91 | 0.96 | 0.96 | 0.97 | 0.93 | 0.00 | 0.00 | 0.00 | 0.00 |
| 720 | 168.2 | 14.222 | 0.89 | 0.95 | 0.95 | 0.96 | 0.91 | 0.01 | 0.00 | 0.00 | 0.00 |
| 760 | 173.8 | 14.209 | 0.88 | 0.95 | 0.94 | 0.96 | 0.90 | 0.02 | 0.01 | 0.00 | 0.00 |
| 800 | 186.0 | 14.332 | 0.82 | 0.91 | 0.93 | 0.96 | 0.85 | 0.14 | 0.04 | 0.02 | 0.01 |
| 840 | 196.9 | 14.428 | 0.79 | 0.89 | 0.93 | 0.96 | 0.83 | 0.13 | 0.05 | 0.01 | 0.01 |
| 880 | 209.1 | 14.496 | 0.76 | 0.88 | 0.92 | 0.95 | 0.81 | 0.22 | 0.06 | 0.02 | 0.02 |
| 920 | 218.7 | 14.457 | 0.77 | 0.89 | 0.92 | 0.95 | 0.81 | 0.11 | 0.04 | 0.02 | 0.01 |
| 960 | 235.8 | 14.592 | 0.77 | 0.88 | 0.92 | 0.95 | 0.81 | 0.05 | 0.01 | 0.01 | 0.01 |
| 1000 | 237.1 | 14.514 | 0.77 | 0.89 | 0.93 | 0.95 | 0.82 | 0.04 | 0.01 | 0.01 | 0.01 |
| 1040 | 249.9 | 14.546 | 0.77 | 0.89 | 0.92 | 0.95 | 0.81 | 0.04 | 0.01 | 0.01 | 0.01 |
| 1080 | 264.5 | 14.564 | 0.74 | 0.87 | 0.91 | 0.95 | 0.79 | 0.06 | 0.01 | 0.01 | 0.01 |
| 1120 | 276.2 | 14.619 | 0.72 | 0.86 | 0.91 | 0.94 | 0.78 | 0.12 | 0.03 | 0.01 | 0.01 |
| 1160 | 284.1 | 14.679 | 0.72 | 0.87 | 0.92 | 0.93 | 0.78 | 0.22 | 0.04 | 0.02 | 0.02 |
| 1200 | 300.0 | 14.667 | 0.71 | 0.85 | 0.91 | 0.93 | 0.77 | 0.11 | 0.03 | 0.01 | 0.01 |
| 1240 | 302.8 | 14.699 | 0.70 | 0.87 | 0.91 | 0.94 | 0.76 | 0.22 | 0.03 | 0.01 | 0.01 |
| 1280 | 324.0 | 14.735 | 0.64 | 0.86 | 0.89 | 0.92 | 0.72 | 0.36 | 0.05 | 0.02 | 0.02 |
| 1320 | 333.6 | 14.756 | 0.64 | 0.86 | 0.88 | 0.92 | 0.72 | 0.27 | 0.04 | 0.02 | 0.02 |
| 1360 | 348.7 | 14.823 | 0.61 | 0.85 | 0.88 | 0.92 | 0.69 | 0.11 | 0.02 | 0.01 | 0.01 |
| 1400 | 363.7 | 14.822 | 0.58 | 0.84 | 0.87 | 0.91 | 0.67 | 0.23 | 0.05 | 0.02 | 0.01 |
| 1440 | 374.4 | 14.851 | 0.53 | 0.81 | 0.88 | 0.91 | 0.64 | 0.54 | 0.10 | 0.03 | 0.03 |
| 1480 | 385.5 | 15.036 | 0.54 | 0.80 | 0.87 | 0.91 | 0.64 | 0.66 | 0.08 | 0.04 | 0.03 |
| 1520 | 402.8 | 15.093 | 0.51 | 0.80 | 0.87 | 0.91 | 0.62 | 0.85 | 0.10 | 0.04 | 0.03 |
| 1560 | 410.1 | 15.023 | 0.49 | 0.81 | 0.86 | 0.91 | 0.60 | 0.70 | 0.05 | 0.02 | 0.01 |
| 1600 | 419.2 | 15.040 | 0.46 | 0.79 | 0.84 | 0.89 | 0.58 | 0.54 | 0.05 | 0.03 | 0.02 |
| 1640 | 433.4 | 15.130 | 0.51 | 0.81 | 0.85 | 0.90 | 0.62 | 0.61 | 0.05 | 0.03 | 0.02 |
| 1680 | 470.0 | 15.380 | 0.50 | 0.79 | 0.82 | 0.88 | 0.60 | 0.77 | 0.10 | 0.04 | 0.03 |
| 1720 | 479.4 | 15.417 | 0.44 | 0.73 | 0.76 | 0.85 | 0.55 | 1.30 | 0.18 | 0.09 | 0.07 |
| 1760 | 483.2 | 15.430 | 0.41 | 0.73 | 0.78 | 0.86 | 0.53 | 1.51 | 0.20 | 0.10 | 0.06 |
| 1800 | 515.4 | 15.659 | 0.33 | 0.68 | 0.70 | 0.82 | 0.46 | 2.19 | 0.33 | 0.15 | 0.15 |
| 1840 | 526.2 | 15.695 | 0.34 | 0.65 | 0.72 | 0.83 | 0.46 | 2.90 | 0.34 | 0.18 | 0.10 |
| 1880 | 540.8 | 15.784 | 0.34 | 0.70 | 0.76 | 0.84 | 0.47 | 2.42 | 0.25 | 0.16 | 0.10 |
| 1920 | 576.6 | 15.873 | 0.35 | 0.68 | 0.72 | 0.83 | 0.47 | 2.05 | 0.22 | 0.14 | 0.10 |
| 1960 | 581.2 | 16.016 | 0.32 | 0.67 | 0.71 | 0.81 | 0.45 | 2.14 | 0.28 | 0.23 | 0.13 |
| 2000 | 603.8 | 15.851 | 0.29 | 0.65 | 0.69 | 0.77 | 0.42 | 2.83 | 0.36 | 0.22 | 0.21 |
| 2040 | 582.7 | 15.647 | 0.31 | 0.68 | 0.72 | 0.80 | 0.44 | 3.48 | 0.31 | 0.21 | 0.11 |
| 2080 | 608.3 | 15.806 | 0.28 | 0.60 | 0.66 | 0.77 | 0.40 | 3.72 | 0.48 | 0.28 | 0.30 |
| 2120 | 639.4 | 15.845 | 0.32 | 0.67 | 0.72 | 0.76 | 0.44 | 3.35 | 0.31 | 0.16 | 0.17 |
| 2160 | 642.7 | 16.374 | 0.30 | 0.62 | 0.68 | 0.79 | 0.43 | 3.87 | 0.64 | 0.34 | 0.19 |
| 2200 | 662.7 | 16.633 | 0.23 | 0.53 | 0.58 | 0.74 | 0.35 | 3.60 | 0.71 | 0.46 | 0.25 |
| 2240 | 685.0 | 16.538 | 0.21 | 0.51 | 0.59 | 0.66 | 0.32 | 4.87 | 0.69 | 0.48 | 0.35 |
| 2280 | 711.3 | 16.794 | 0.16 | 0.40 | 0.50 | 0.59 | 0.26 | 6.62 | 1.37 | 1.01 | 0.53 |
| 2320 | 752.9 | 17.308 | 0.04 | 0.22 | 0.20 | 0.23 | 0.10 | 7.24 | 3.27 | 2.69 | 3.16 |
| 2360 | 778.5 | 17.809 | 0.04 | 0.21 | 0.14 | 0.17 | 0.08 | 8.40 | 3.82 | 3.71 | 4.22 |
| 2400 | 788.8 | 18.129 | 0.01 | 0.07 | 0.03 | 0.08 | 0.02 | 9.79 | 4.05 | 5.27 | 5.95 |
| 2440 | 792.2 | 18.261 | 0.01 | 0.02 | 0.03 | 0.03 | 0.01 | 11.26 | 4.90 | 5.49 | 7.13 |
| 2480 | 825.9 | 18.281 | -0.01 | 0.02 | 0.01 | 0.02 | 0.00 | 12.57 | 7.47 | 6.38 | 7.36 |

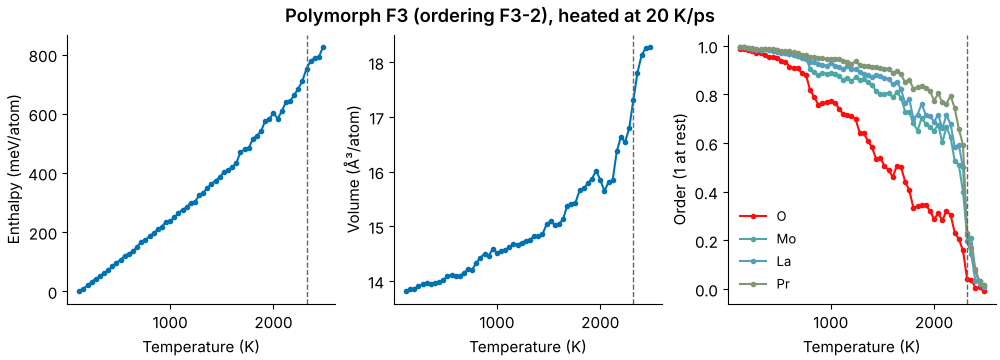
The enthalpy (from the first point), volume and each element's order as polymorph F3 (ordering F3-2) is heated at 20 K/ps in the learned potential. The dashed line, at 2320 K, is where the order's mean over the atoms falls under 0.25 for good.

Heated at 20 K/ps, the crystal lost its order at about 2320 K and flowed from there. A perfect crystal with no surface superheats at this rate, so it would melt below where it flowed.

Another run, with the order's mean over the atoms, and the least move among the elements:

| T (K) | Enthalpy (meV/atom) | V (Å³/atom) | Mean order | Move |
| --- | --- | --- | --- | --- |
| 120 | 0.0 | 13.831 | 0.99 | 0.00 |
| 160 | 10.6 | 13.836 | 0.99 | 0.00 |
| 200 | 20.6 | 13.870 | 0.99 | 0.00 |
| 240 | 30.5 | 13.870 | 0.98 | 0.00 |
| 280 | 43.9 | 13.893 | 0.98 | 0.00 |
| 320 | 52.9 | 13.928 | 0.97 | 0.00 |
| 360 | 64.9 | 13.946 | 0.97 | 0.00 |
| 400 | 74.9 | 14.010 | 0.96 | 0.00 |
| 440 | 82.6 | 13.990 | 0.96 | 0.00 |
| 480 | 93.6 | 14.011 | 0.96 | 0.00 |
| 520 | 109.5 | 14.044 | 0.95 | 0.00 |
| 560 | 119.6 | 14.109 | 0.95 | 0.00 |
| 600 | 126.2 | 14.091 | 0.94 | 0.00 |
| 640 | 138.4 | 14.110 | 0.94 | 0.00 |
| 680 | 155.3 | 14.162 | 0.92 | 0.00 |
| 720 | 161.4 | 14.221 | 0.92 | 0.00 |
| 760 | 172.9 | 14.205 | 0.91 | 0.00 |
| 800 | 182.8 | 14.198 | 0.91 | 0.00 |
| 840 | 197.1 | 14.366 | 0.88 | 0.00 |
| 880 | 195.9 | 14.336 | 0.89 | 0.01 |
| 920 | 227.4 | 14.419 | 0.88 | 0.01 |
| 960 | 233.5 | 14.502 | 0.83 | 0.01 |
| 1000 | 240.4 | 14.572 | 0.81 | 0.01 |
| 1040 | 251.6 | 14.632 | 0.79 | 0.01 |
| 1080 | 268.6 | 14.690 | 0.79 | 0.02 |
| 1120 | 282.9 | 14.668 | 0.78 | 0.01 |
| 1160 | 292.3 | 14.741 | 0.74 | 0.01 |
| 1200 | 292.3 | 14.674 | 0.73 | 0.01 |
| 1240 | 322.0 | 14.748 | 0.72 | 0.03 |
| 1280 | 326.5 | 14.708 | 0.72 | 0.01 |
| 1320 | 330.7 | 14.787 | 0.71 | 0.02 |
| 1360 | 345.3 | 14.811 | 0.71 | 0.01 |
| 1400 | 345.9 | 14.920 | 0.68 | 0.02 |
| 1440 | 382.2 | 15.046 | 0.62 | 0.03 |
| 1480 | 375.8 | 14.991 | 0.62 | 0.02 |
| 1520 | 388.9 | 14.918 | 0.63 | 0.02 |
| 1560 | 404.5 | 15.034 | 0.61 | 0.02 |
| 1600 | 425.3 | 15.089 | 0.59 | 0.02 |
| 1640 | 431.1 | 15.152 | 0.59 | 0.02 |
| 1680 | 463.5 | 15.316 | 0.54 | 0.03 |
| 1720 | 485.8 | 15.386 | 0.52 | 0.06 |
| 1760 | 492.5 | 15.434 | 0.50 | 0.03 |
| 1800 | 534.5 | 15.673 | 0.45 | 0.14 |
| 1840 | 525.7 | 15.764 | 0.50 | 0.08 |
| 1880 | 535.9 | 15.674 | 0.51 | 0.11 |
| 1920 | 548.6 | 15.698 | 0.50 | 0.08 |
| 1960 | 546.4 | 15.447 | 0.51 | 0.07 |
| 2000 | 562.3 | 15.785 | 0.48 | 0.08 |
| 2040 | 597.1 | 15.722 | 0.45 | 0.10 |
| 2080 | 611.9 | 16.155 | 0.42 | 0.15 |
| 2120 | 646.9 | 16.335 | 0.34 | 0.27 |
| 2160 | 661.9 | 16.423 | 0.31 | 0.46 |
| 2200 | 704.5 | 16.651 | 0.23 | 0.84 |
| 2240 | 717.9 | 17.056 | 0.14 | 1.40 |
| 2280 | 732.7 | 17.676 | 0.08 | 2.86 |
| 2320 | 775.0 | 18.065 | 0.02 | 4.72 |
| 2360 | 779.8 | 18.058 | 0.01 | 5.78 |
| 2400 | 815.4 | 18.382 | 0.01 | 5.06 |
| 2440 | 809.6 | 18.458 | 0.01 | 7.19 |

Another run, with the order's mean over the atoms, and the least move among the elements:

| T (K) | Enthalpy (meV/atom) | V (Å³/atom) | Mean order | Move |
| --- | --- | --- | --- | --- |
| 120 | 0.0 | 13.839 | 0.99 | 0.00 |
| 160 | 10.3 | 13.840 | 0.99 | 0.00 |
| 200 | 20.5 | 13.865 | 0.99 | 0.00 |
| 240 | 31.3 | 13.900 | 0.98 | 0.00 |
| 280 | 39.5 | 13.920 | 0.98 | 0.00 |
| 320 | 53.1 | 13.931 | 0.97 | 0.00 |
| 360 | 64.3 | 13.933 | 0.97 | 0.00 |
| 400 | 74.5 | 13.996 | 0.97 | 0.00 |
| 440 | 87.3 | 13.999 | 0.96 | 0.00 |
| 480 | 95.8 | 14.019 | 0.95 | 0.00 |
| 520 | 106.8 | 14.079 | 0.95 | 0.00 |
| 560 | 115.1 | 14.060 | 0.95 | 0.00 |
| 600 | 125.5 | 14.039 | 0.95 | 0.00 |
| 640 | 139.6 | 14.097 | 0.94 | 0.00 |
| 680 | 146.2 | 14.114 | 0.94 | 0.00 |
| 720 | 164.4 | 14.182 | 0.92 | 0.00 |
| 760 | 173.2 | 14.226 | 0.90 | 0.00 |
| 800 | 182.5 | 14.305 | 0.89 | 0.01 |
| 840 | 191.3 | 14.346 | 0.88 | 0.01 |
| 880 | 206.2 | 14.334 | 0.87 | 0.01 |
| 920 | 215.5 | 14.389 | 0.86 | 0.01 |
| 960 | 239.2 | 14.499 | 0.82 | 0.01 |
| 1000 | 246.3 | 14.624 | 0.80 | 0.01 |
| 1040 | 263.5 | 14.580 | 0.80 | 0.01 |
| 1080 | 264.7 | 14.514 | 0.84 | 0.01 |
| 1120 | 285.9 | 14.662 | 0.80 | 0.02 |
| 1160 | 293.2 | 14.815 | 0.76 | 0.02 |
| 1200 | 306.1 | 14.848 | 0.78 | 0.01 |
| 1240 | 314.0 | 14.741 | 0.79 | 0.01 |
| 1280 | 315.6 | 14.672 | 0.79 | 0.02 |
| 1320 | 345.9 | 14.941 | 0.72 | 0.03 |
| 1360 | 343.2 | 14.952 | 0.72 | 0.02 |
| 1400 | 358.2 | 14.882 | 0.67 | 0.02 |
| 1440 | 359.5 | 14.903 | 0.65 | 0.02 |
| 1480 | 375.9 | 14.911 | 0.64 | 0.02 |
| 1520 | 388.6 | 14.871 | 0.63 | 0.03 |
| 1560 | 405.5 | 15.059 | 0.61 | 0.01 |
| 1600 | 429.6 | 15.149 | 0.59 | 0.02 |
| 1640 | 435.8 | 15.398 | 0.55 | 0.04 |
| 1680 | 462.3 | 15.374 | 0.55 | 0.03 |
| 1720 | 460.8 | 15.377 | 0.53 | 0.08 |
| 1760 | 482.8 | 15.467 | 0.56 | 0.05 |
| 1800 | 502.9 | 15.602 | 0.50 | 0.07 |
| 1840 | 508.4 | 15.677 | 0.50 | 0.06 |
| 1880 | 540.6 | 15.650 | 0.49 | 0.05 |
| 1920 | 541.1 | 15.476 | 0.51 | 0.07 |
| 1960 | 551.6 | 15.600 | 0.52 | 0.04 |
| 2000 | 566.9 | 15.847 | 0.47 | 0.08 |
| 2040 | 582.0 | 15.700 | 0.46 | 0.08 |
| 2080 | 613.6 | 15.833 | 0.43 | 0.09 |
| 2120 | 625.7 | 16.158 | 0.41 | 0.13 |
| 2160 | 631.8 | 16.043 | 0.42 | 0.11 |
| 2200 | 645.1 | 15.995 | 0.43 | 0.12 |
| 2240 | 685.2 | 16.734 | 0.31 | 0.29 |
| 2280 | 731.8 | 17.002 | 0.26 | 0.38 |
| 2320 | 760.6 | 16.953 | 0.15 | 1.35 |
| 2360 | 764.8 | 17.640 | 0.06 | 3.88 |
| 2400 | 795.9 | 17.588 | 0.01 | 4.92 |
| 2440 | 820.2 | 18.100 | 0.00 | 6.06 |
| 2480 | 834.6 | 18.598 | 0.00 | 7.80 |
| 2520 | 859.2 | 18.565 | 0.01 | 7.61 |

Read in the same way, the runs give:

| Run | Order lost (K) | Flows (K) |
| --- | --- | --- |
| 1 | 2320 | 2320 |
| 2 | 2200 | 2280 |
| 3 | 2320 | 2360 |

Over 3 independent heating runs the order was lost at 2280 ± 40 K. That error is the runs' scatter, and leaves out the potential's own. It is the standard error of the mean, or half the step between rows if that is larger.

#### The crystal beside its own melt

A second copy of the box was melted, and cooled to 1640 K. That melt and the crystal were each followed there for 8 ps at zero pressure. The enthalpy is from the crystal at rest. Errors are from five blocks, and are doubled, since blocks so short are correlated.

|  | Enthalpy (meV/atom) | V (Å³/atom) |
| --- | --- | --- |
| Crystal | 483.4 ± 7.6 | 15.331 ± 0.070 |
| Melt | 561.1 ± 8.1 | 16.855 ± 0.095 |

So the heat of melting at that temperature is 561.1 − 483.4 = 78 ± 11 meV per atom, and the volume changes by 16.855/15.331 − 1 = 10%. A melt that is thick at that temperature may not have had time to settle, which those errors leave out.

A surface takes away the barrier to melting, so such a melt was stacked on a slab of the crystal 33.2 Å thick, cut across the a axis where that leaves the least dipole. That gave 1260 atoms, 52.4 Å long, with two interfaces of 383 Å². Copies settled for 4 ps at each temperature and then ran for 40 ps at zero pressure. Melting takes up heat and freezing gives it out, so the enthalpy shows which side grows. The table has it in meV per atom, from the mean of each run's first three values.

| Time (ps) | 1300 K | 1460 K | 1620 K | 1790 K | 1950 K | 2110 K |
| --- | --- | --- | --- | --- | --- | --- |
| 1 | -1.0 | -2.7 | 1.7 | -4.5 | 5.3 | -14.8 |
| 3 | 3.6 | -2.4 | 5.7 | 2.3 | -2.1 | 2.7 |
| 5 | -2.6 | 5.1 | -7.4 | 2.2 | -3.1 | 12.1 |
| 7 | -14.6 | -13.8 | -4.3 | 6.9 | 8.3 | 17.0 |
| 9 | -1.8 | -12.0 | 4.8 | 7.9 | 9.9 | 12.8 |
| 11 | -9.2 | -13.0 | -0.6 | 7.9 | 21.3 | 24.0 |
| 13 | -10.5 | -14.6 | -1.5 | 3.7 | 16.8 | 18.9 |
| 15 | -3.6 | -6.7 | -0.6 | -4.0 | 16.0 | 11.8 |
| 17 | -5.6 | -11.0 | -2.7 | -0.4 | 25.5 | 17.4 |
| 19 | -13.6 | -10.1 | -2.3 | -1.5 | 22.7 | 14.9 |
| 21 | -19.0 | -12.6 | -9.6 | 9.8 | 27.2 | 32.3 |
| 23 | -10.1 | -17.0 | -13.8 | 8.1 | 29.1 | 20.0 |
| 25 | -17.2 | -23.2 | -3.1 | 11.4 | 41.6 | 19.0 |
| 27 | -15.5 | -19.5 | 0.3 | 16.2 | 28.2 | 20.8 |
| 29 | -12.2 | -8.6 | -3.4 | 13.5 | 44.3 | 29.5 |
| 31 | -19.1 | -21.5 | 5.7 | 7.5 | 29.7 | 30.3 |
| 33 | -15.6 | -18.3 | -1.7 | 14.8 | 25.5 | 10.0 |
| 35 | -18.2 | -7.2 | -7.6 | 8.8 | 34.7 | 10.7 |
| 37 | -17.3 | -5.1 | 0.9 | -4.7 | 36.7 | 23.5 |
| 39 | -20.0 | -9.4 | -0.8 | 12.4 | 33.3 | 13.0 |

The mean of the last three values, over the heat of melting of 78 meV per atom, is the run's rise, which is about the share of the box that melted between those times. It misses what melted sooner, so it can be small in a hot run whose slab has gone. Its error is from the scatter between successive values, taken 1.6 times since they are correlated. The table also gives the share of each element's atoms in the slab that ended within 1.5 Å of where they began, and the share of the melt's atoms within 0.7 Å of the crystal's lattice, carried on beyond its faces, at the start and at the end. A run melts if its rise is over 6% and over twice its error. If instead no element kept 30% of its places, its slab counts as gone, by melting while it settled, provided that a colder run melted. Otherwise it has only left its places, as sliding would do too. It grows if half the melt ends on the lattice, or if the enthalpy fell by 6% and the share on the lattice rose by 10 points, since a cold melt also gives out heat by relaxing.

| T (K) | Rise (%) | O kept (%) | Mo kept (%) | La kept (%) | Pr kept (%) | Melt on the lattice (%) | Verdict |
| --- | --- | --- | --- | --- | --- | --- | --- |
| 1300 | -24 ± 8 | 57 | 94 | 98 | 97 | 7 to 10 | steady |
| 1460 | -9 ± 9 | 39 | 91 | 94 | 94 | 5 to 5 | steady |
| 1620 | -3 ± 8 | 34 | 96 | 95 | 99 | 7 to 8 | steady |
| 1790 | 7 ± 8 | 18 | 70 | 69 | 76 | 5 to 3 | steady |
| 1950 | 45 ± 10 | 2 | 6 | 9 | 10 | 5 to 4 | melts |
| 2110 | 20 ± 12 | 1 | 0 | 4 | 3 | 5 to 5 | slab gone |

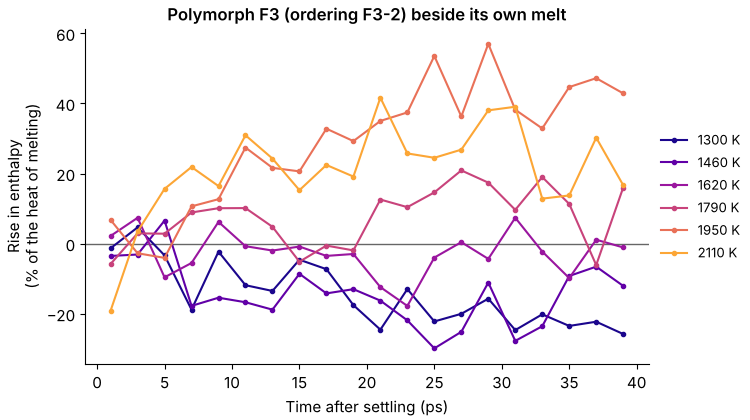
The enthalpy of a box of polymorph F3 (ordering F3-2) and its melt against time, at 6 temperatures, from each run's start and as a share of the heat of melting. A rising line is melting, and a falling one is growth or a relaxing melt. A level line is a slab that neither melts nor grows, or one that has already gone. At 2110 K the slab had gone, but any rise from the run's start to its end is too small or too uncertain to show by itself that it melted.

Beside its own melt it melted from 1950 K, and at 1790 K did not clearly melt in 40 ps. It was never seen to grow, so the melting point may be well below 1950 K, and below runs in which the slab stood. A complex crystal grows far more slowly than it melts, and a slab this thin can melt a little below the bulk. This is melting to a liquid of the same composition, and a real sample may first split into other compounds, which takes longer than any of these runs.

#### Runs at fixed temperatures

Independent runs began from the crystal at rest. Each settled for 10 ps and was measured for 20 ps at zero pressure, and then ran for 20 ps in its mean cell with a weak thermostat, so that the vibrations are undisturbed. The temperatures were chosen from the runs above. The enthalpy is measured from the crystal at rest, and errors are from five blocks.

| T set (K) | T found (K) | Enthalpy (meV/atom) | V (Å³/atom) | a (Å) | b (Å) | c (Å) | α (°) | β (°) | γ (°) |
| --- | --- | --- | --- | --- | --- | --- | --- | --- | --- |
| 300 | 299 | 77.6 ± 0.6 | 13.921 ± 0.007 | 5.684 ± 0.002 | 9.121 ± 0.002 | 10.487 ± 0.010 | 111.06 ± 0.06 | 104.73 ± 0.06 | 90.84 ± 0.07 |
| 650 | 656 | 175.1 ± 1.1 | 14.163 ± 0.015 | 5.695 ± 0.001 | 9.187 ± 0.004 | 10.535 ± 0.009 | 110.54 ± 0.09 | 104.88 ± 0.04 | 90.61 ± 0.14 |
| 975 | 979 | 264.2 ± 1.6 | 14.490 ± 0.016 | 5.696 ± 0.006 | 9.289 ± 0.005 | 10.527 ± 0.019 | 108.01 ± 0.28 | 105.94 ± 0.12 | 89.84 ± 0.04 |
| 1300 | 1309 | 363.6 ± 3.2 | 14.846 ± 0.032 | 5.721 ± 0.009 | 9.338 ± 0.008 | 10.625 ± 0.024 | 107.02 ± 0.30 | 106.03 ± 0.14 | 89.86 ± 0.14 |
| 1650 | 1659 | 486.6 ± 1.9 | 15.348 ± 0.020 | 5.771 ± 0.009 | 9.475 ± 0.019 | 10.734 ± 0.018 | 106.89 ± 0.22 | 106.12 ± 0.41 | 90.07 ± 0.27 |

A run that is still changing shows a drift. These are successive tenths of each measured stretch, as the enthalpy in meV per atom and V in Å³ per atom.

| Tenth | 300 K | 650 K | 975 K | 1300 K | 1650 K |
| --- | --- | --- | --- | --- | --- |
| 1 | 76.7, 13.893 | 176.4, 14.231 | 267.7, 14.489 | 362.6, 14.850 | 502.7, 15.368 |
| 2 | 76.0, 13.914 | 176.6, 14.152 | 257.4, 14.559 | 368.8, 14.755 | 476.9, 15.257 |
| 3 | 77.5, 13.895 | 175.4, 14.186 | 265.9, 14.546 | 373.1, 14.879 | 496.1, 15.358 |
| 4 | 75.5, 13.922 | 170.9, 14.207 | 268.8, 14.487 | 376.8, 15.035 | 474.6, 15.254 |
| 5 | 77.8, 13.906 | 173.5, 14.103 | 272.1, 14.452 | 365.0, 14.926 | 467.4, 15.323 |
| 6 | 78.7, 13.942 | 171.8, 14.130 | 265.6, 14.536 | 356.4, 14.798 | 493.8, 15.354 |
| 7 | 78.8, 13.952 | 170.6, 14.146 | 260.0, 14.431 | 353.0, 14.869 | 493.7, 15.431 |
| 8 | 79.9, 13.941 | 179.1, 14.139 | 260.5, 14.430 | 360.5, 14.808 | 478.7, 15.303 |
| 9 | 78.4, 13.929 | 177.4, 14.158 | 264.3, 14.460 | 360.5, 14.806 | 479.0, 15.351 |
| 10 | 76.8, 13.914 | 179.5, 14.182 | 260.0, 14.513 | 359.1, 14.731 | 503.2, 15.483 |

Straight lines were put through the runs at 300, 650, 975 and 1300 K. They take the two coldest runs, and further ones for as long as the framework stands, no element diffuses and the relaxed frame stays within 3 meV per atom of the coldest's (below). A line's slope is Σ (T − T̄) y / Σ (T − T̄)², where T is the temperature found and Σ (T − T̄)² = 562397 K². With y = ln V, the volume's expansion is 36.129/562397 = 64 ± 4 × 10⁻⁶/K. The same for a, b and c gives 6 ± 2, 24 ± 2 and 11 ± 4 × 10⁻⁶/K. With y the enthalpy in meV, the heat capacity is 158785/562397 = 0.2823 meV/K per atom, or 3.28 ± 0.05 k. The errors are from the blocks' errors, or from the points' scatter about the line where that is larger. These are means over that range with classical nuclei, and a classical harmonic crystal has exactly 3 k.

#### Whether it survives

The last frame of each run was relaxed at 0 K, cell and all. A crystal that only vibrated returns to its starting energy, one that gathered defects ends above it, and an end below it is a lower structure or distortion that this box can hold. The framework counts as standing if the order's mean over the atoms is over 0.2 and some element's is over 0.3.

| T (K) | O order | Mo order | La order | Pr order | Mean order | Relaxed energy (meV/atom) | Relaxed V (Å³/atom) | Atoms off their sites |
| --- | --- | --- | --- | --- | --- | --- | --- | --- |
| 300 | 0.97 | 0.99 | 0.99 | 0.99 | 0.98 | -1.0 | 13.770 | 0 |
| 650 | 0.92 | 0.96 | 0.96 | 0.97 | 0.94 | -1.0 | 13.774 | 0 |
| 975 | 0.64 | 0.87 | 0.91 | 0.94 | 0.72 | -3.7 | 13.893 | 80 O, 3 Mo |
| 1300 | 0.53 | 0.83 | 0.90 | 0.92 | 0.64 | 1.1 (not fully relaxed) | 13.957 | 112 O, 5 Mo |
| 1650 | 0.44 | 0.77 | 0.82 | 0.87 | 0.56 | 15.3 | 14.090 | 95 O, 4 Mo, 1 La |

The framework stood for 50 ps at 300, 650, 975, 1300 and 1650 K. That from 975 K ended 3.7 meV per atom below the starting structure, with 83 atoms more than 0.7 Å from any starting site of their element, and 300 and 650 K gave a lower state too. That from 1650 K ended 15.3 meV per atom above the starting structure, with 100 atoms more than 0.7 Å from any starting site of their element, and 1300 K gave a higher state too. O diffused through the standing framework at 1650 K, with D = 3.8 × 10⁻⁶ cm²/s at 1650 K. O changed place at 975 and 1300 K without travelling far, whether by hops, by groups that turn or by a part that slid.

#### Thermal motion

The atoms' paths were followed over the last 40 ps of each run.

The mean squared displacement of O, in Å²:

| Time (ps) | 300 K | 650 K | 975 K | 1300 K | 1650 K |
| --- | --- | --- | --- | --- | --- |
| 0.05 | 0.044 | 0.099 | 0.155 | 0.215 | 0.283 |
| 0.10 | 0.056 | 0.136 | 0.220 | 0.325 | 0.466 |
| 0.15 | 0.064 | 0.163 | 0.268 | 0.412 | 0.626 |
| 0.25 | 0.066 | 0.179 | 0.301 | 0.483 | 0.800 |
| 0.45 | 0.059 | 0.180 | 0.299 | 0.529 | 0.996 |
| 0.75 | 0.056 | 0.175 | 0.300 | 0.562 | 1.174 |
| 1.35 | 0.059 | 0.178 | 0.328 | 0.656 | 1.484 |
| 2.30 | 0.060 | 0.176 | 0.351 | 0.765 | 1.863 |
| 4.00 | 0.059 | 0.179 | 0.390 | 0.922 | 2.421 |
| 6.00 | 0.059 | 0.183 | 0.434 | 1.070 | 3.021 |
| 8.00 | 0.058 | 0.184 | 0.443 | 1.183 | 3.475 |
| 10.00 | 0.059 | 0.181 | 0.484 | 1.287 | 3.931 |
| 12.00 | 0.056 | 0.191 | 0.519 | 1.418 | 4.340 |
| 14.00 | 0.059 | 0.178 | 0.521 | 1.514 | 4.794 |
| 16.00 | 0.061 | 0.185 | 0.539 | 1.674 | 5.175 |

The mean squared displacement of Mo, in Å²:

| Time (ps) | 300 K | 650 K | 975 K | 1300 K | 1650 K |
| --- | --- | --- | --- | --- | --- |
| 0.05 | 0.012 | 0.027 | 0.042 | 0.056 | 0.072 |
| 0.10 | 0.029 | 0.065 | 0.105 | 0.144 | 0.188 |
| 0.15 | 0.038 | 0.089 | 0.151 | 0.214 | 0.287 |
| 0.25 | 0.038 | 0.096 | 0.171 | 0.261 | 0.382 |
| 0.45 | 0.032 | 0.086 | 0.157 | 0.265 | 0.431 |
| 0.75 | 0.028 | 0.079 | 0.145 | 0.251 | 0.446 |
| 1.35 | 0.030 | 0.082 | 0.153 | 0.271 | 0.489 |
| 2.30 | 0.032 | 0.081 | 0.158 | 0.282 | 0.505 |
| 4.00 | 0.032 | 0.083 | 0.162 | 0.300 | 0.524 |
| 6.00 | 0.031 | 0.084 | 0.170 | 0.297 | 0.560 |
| 8.00 | 0.030 | 0.086 | 0.171 | 0.299 | 0.562 |
| 10.00 | 0.030 | 0.083 | 0.169 | 0.311 | 0.572 |
| 12.00 | 0.029 | 0.083 | 0.179 | 0.320 | 0.579 |
| 14.00 | 0.031 | 0.083 | 0.167 | 0.313 | 0.590 |
| 16.00 | 0.033 | 0.086 | 0.181 | 0.329 | 0.566 |

The mean squared displacement of La, in Å²:

| Time (ps) | 300 K | 650 K | 975 K | 1300 K | 1650 K |
| --- | --- | --- | --- | --- | --- |
| 0.05 | 0.012 | 0.026 | 0.039 | 0.053 | 0.068 |
| 0.10 | 0.033 | 0.074 | 0.110 | 0.150 | 0.197 |
| 0.15 | 0.047 | 0.105 | 0.157 | 0.218 | 0.302 |
| 0.25 | 0.046 | 0.107 | 0.164 | 0.242 | 0.383 |
| 0.45 | 0.036 | 0.087 | 0.135 | 0.218 | 0.386 |
| 0.75 | 0.034 | 0.086 | 0.133 | 0.208 | 0.393 |
| 1.35 | 0.037 | 0.087 | 0.138 | 0.215 | 0.398 |
| 2.30 | 0.036 | 0.084 | 0.140 | 0.218 | 0.407 |
| 4.00 | 0.036 | 0.086 | 0.137 | 0.222 | 0.429 |
| 6.00 | 0.036 | 0.089 | 0.137 | 0.227 | 0.445 |
| 8.00 | 0.036 | 0.083 | 0.140 | 0.224 | 0.436 |
| 10.00 | 0.035 | 0.085 | 0.149 | 0.229 | 0.450 |
| 12.00 | 0.034 | 0.089 | 0.139 | 0.231 | 0.457 |
| 14.00 | 0.035 | 0.086 | 0.136 | 0.237 | 0.422 |
| 16.00 | 0.035 | 0.079 | 0.136 | 0.238 | 0.425 |

The mean squared displacement of Pr, in Å²:

| Time (ps) | 300 K | 650 K | 975 K | 1300 K | 1650 K |
| --- | --- | --- | --- | --- | --- |
| 0.05 | 0.011 | 0.025 | 0.038 | 0.051 | 0.066 |
| 0.10 | 0.030 | 0.067 | 0.104 | 0.142 | 0.186 |
| 0.15 | 0.041 | 0.092 | 0.147 | 0.205 | 0.278 |
| 0.25 | 0.043 | 0.098 | 0.160 | 0.234 | 0.346 |
| 0.45 | 0.035 | 0.084 | 0.135 | 0.210 | 0.335 |
| 0.75 | 0.030 | 0.077 | 0.123 | 0.199 | 0.337 |
| 1.35 | 0.034 | 0.079 | 0.129 | 0.204 | 0.340 |
| 2.30 | 0.035 | 0.080 | 0.131 | 0.208 | 0.350 |
| 4.00 | 0.034 | 0.081 | 0.132 | 0.213 | 0.358 |
| 6.00 | 0.036 | 0.077 | 0.130 | 0.208 | 0.361 |
| 8.00 | 0.034 | 0.079 | 0.128 | 0.211 | 0.366 |
| 10.00 | 0.033 | 0.079 | 0.132 | 0.223 | 0.374 |
| 12.00 | 0.033 | 0.080 | 0.129 | 0.213 | 0.361 |
| 14.00 | 0.031 | 0.081 | 0.133 | 0.223 | 0.376 |
| 16.00 | 0.035 | 0.075 | 0.132 | 0.216 | 0.361 |

U is the variance of an atom's position along one direction, for the atoms that kept to one site, with their mean position over each picosecond within 1 Å of it, and B = 8π²U is the thermal factor that diffraction would measure. Their errors are from the scatter among copies of one site, and from how far the run was off its temperature, and are doubled, since the copies don't move independently. The counts and the furthest move compare an atom's mean position in the last picosecond with that in the first, so they leave out vibration and fast turning. D is a sixth of the slope of the mean squared displacement, between a tenth and four tenths of the run. It is resolved if it's over three times its error, from resampling the atoms, and ten atoms went beyond 2 Å, or if it's over twice its error and five went beyond 6 Å. The element then diffuses if two went beyond 6 Å, and otherwise D is an upper limit. Short of that, it changes place if any atom went beyond 2 Å, and strays if over a quarter of its atoms didn't keep to one site. Otherwise it vibrates, off its site if half its atoms ended over 0.5 Å from any.

| T (K) | Element | Atoms | Kept one site | Median from a site (Å) | U (Å²) | B (Å²) | Over 2 Å | Over 6 Å | Furthest (Å) | D (cm²/s) | Verdict |
| --- | --- | --- | --- | --- | --- | --- | --- | --- | --- | --- | --- |
| 300 | O | 288 | 288 | 0.04 | 0.0098 ± 0.0001 | 0.77 ± 0.01 | 0 | 0 | 0.2 | not resolved | vibrates |
| 300 | Mo | 48 | 48 | 0.02 | 0.0051 ± 0.0001 | 0.41 ± 0.01 | 0 | 0 | 0.1 | not resolved | vibrates |
| 300 | La | 48 | 48 | 0.03 | 0.0059 ± 0.0001 | 0.47 ± 0.01 | 0 | 0 | 0.1 | not resolved | vibrates |
| 300 | Pr | 36 | 36 | 0.02 | 0.0057 ± 0.0001 | 0.45 ± 0.01 | 0 | 0 | 0.1 | not resolved | vibrates |
| 650 | O | 288 | 284 | 0.08 | 0.0294 ± 0.0007 | 2.32 ± 0.05 | 0 | 0 | 0.9 | not resolved | vibrates |
| 650 | Mo | 48 | 48 | 0.07 | 0.0139 ± 0.0004 | 1.09 ± 0.03 | 0 | 0 | 0.2 | not resolved | vibrates |
| 650 | La | 48 | 48 | 0.07 | 0.0145 ± 0.0004 | 1.15 ± 0.03 | 0 | 0 | 0.2 | not resolved | vibrates |
| 650 | Pr | 36 | 36 | 0.08 | 0.0135 ± 0.0003 | 1.06 ± 0.03 | 0 | 0 | 0.2 | not resolved | vibrates |
| 975 | O | 288 | 173 | 0.35 | 0.0396 ± 0.0009 | 3.13 ± 0.07 | 16 | 0 | 4.1 | at most 2.08e-7 ± 4.05e-8 | changes place |
| 975 | Mo | 48 | 48 | 0.34 | 0.0289 ± 0.0021 | 2.28 ± 0.17 | 0 | 0 | 0.9 | not resolved | vibrates |
| 975 | La | 48 | 48 | 0.23 | 0.0239 ± 0.0009 | 1.89 ± 0.07 | 0 | 0 | 0.8 | not resolved | vibrates |
| 975 | Pr | 36 | 36 | 0.17 | 0.0223 ± 0.0006 | 1.76 ± 0.05 | 0 | 0 | 0.3 | not resolved | vibrates |
| 1300 | O | 288 | 100 | 0.50 | 0.0558 ± 0.0015 | 4.41 ± 0.12 | 66 | 0 | 4.2 | at most 1.01e-6 ± 1.15e-7 | changes place |
| 1300 | Mo | 48 | 45 | 0.47 | 0.0499 ± 0.0019 | 3.94 ± 0.15 | 0 | 0 | 0.7 | not resolved | vibrates |
| 1300 | La | 48 | 48 | 0.26 | 0.0388 ± 0.0013 | 3.06 ± 0.10 | 0 | 0 | 0.4 | not resolved | vibrates |
| 1300 | Pr | 36 | 36 | 0.17 | 0.0363 ± 0.0009 | 2.86 ± 0.07 | 0 | 0 | 0.3 | not resolved | vibrates |
| 1650 | O | 288 | 56 | 0.54 | 0.0832 ± 0.0032 | 6.57 ± 0.25 | 165 | 12 | 9.7 | 3.77e-6 ± 3.07e-7 | diffuses |
| 1650 | Mo | 48 | 28 | 0.42 | 0.0765 ± 0.0035 | 6.04 ± 0.28 | 0 | 0 | 1.2 | not resolved | strays |
| 1650 | La | 48 | 44 | 0.25 | 0.0679 ± 0.0027 | 5.36 ± 0.21 | 0 | 0 | 0.8 | not resolved | vibrates |
| 1650 | Pr | 36 | 36 | 0.23 | 0.0600 ± 0.0026 | 4.74 ± 0.20 | 0 | 0 | 0.6 | not resolved | vibrates |

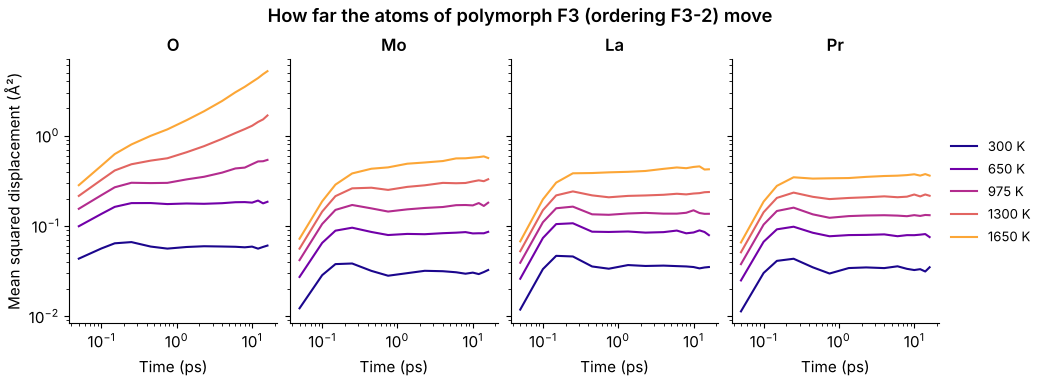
Each element's mean squared displacement against time in polymorph F3 (ordering F3-2), with no defects put in. A level line is bounded motion, such as vibration or a group's turning, and one that keeps rising is hopping, diffusion or the sliding of layers or chains.

#### Radial distributions

g(r) is the density of one element's atoms at a distance r from another's, over their mean density. It was gathered in the mean cell in steps of 0.05 Å, and is printed in steps of 0.1 Å from the first that isn't empty.

At 300 K:

| r (Å) | O–O | O–Mo | O–La | O–Pr | Mo–Mo | Mo–La | Mo–Pr | La–La | La–Pr | Pr–Pr |
| --- | --- | --- | --- | --- | --- | --- | --- | --- | --- | --- |
| 1.35 | 0.01 | 0 | 0 | 0 | 0 | 0 | 0 | 0 | 0 | 0 |
| 1.45 | 0.38 | 0 | 0 | 0 | 0 | 0 | 0 | 0 | 0 | 0 |
| 1.55 | 0.22 | 0 | 0 | 0 | 0 | 0 | 0 | 0 | 0 | 0 |
| 1.65 | 0 | 1.44 | 0 | 0 | 0 | 0 | 0 | 0 | 0 | 0 |
| 1.75 | 0 | 8.35 | 0 | 0 | 0 | 0 | 0 | 0 | 0 | 0 |
| 1.85 | 0 | 7.00 | 0 | 0 | 0 | 0 | 0 | 0 | 0 | 0 |
| 1.95 | 0 | 3.90 | 0 | 0 | 0 | 0 | 0 | 0 | 0 | 0 |
| 2.05 | 0 | 0.98 | 0 | 0.22 | 0 | 0 | 0 | 0 | 0 | 0 |
| 2.15 | 0 | 0.32 | 0.01 | 1.63 | 0 | 0 | 0 | 0 | 0 | 0 |
| 2.25 | 0 | 0.89 | 0.53 | 3.13 | 0 | 0 | 0 | 0 | 0 | 0 |
| 2.35 | 0.05 | 0.67 | 3.17 | 4.91 | 0 | 0 | 0 | 0 | 0 | 0 |
| 2.45 | 0.50 | 0.27 | 5.20 | 4.72 | 0 | 0 | 0 | 0 | 0 | 0 |
| 2.55 | 1.28 | 0.10 | 5.06 | 3.07 | 0 | 0 | 0 | 0 | 0 | 0 |
| 2.65 | 1.87 | 0.07 | 3.53 | 1.80 | 0 | 0 | 0 | 0 | 0 | 0 |
| 2.75 | 2.99 | 0.11 | 1.96 | 1.15 | 0 | 0 | 0 | 0 | 0 | 0 |
| 2.85 | 3.26 | 0.13 | 1.21 | 0.83 | 0.01 | 0 | 0 | 0 | 0 | 0 |
| 2.95 | 2.61 | 0.12 | 0.78 | 0.48 | 0.84 | 0 | 0 | 0 | 0 | 0 |
| 3.05 | 1.81 | 0.15 | 0.50 | 0.28 | 2.98 | 0 | 0 | 0 | 0 | 0 |
| 3.15 | 1.05 | 0.36 | 0.28 | 0.24 | 1.18 | 0 | 0 | 0 | 0 | 0 |
| 3.25 | 0.66 | 0.73 | 0.18 | 0.26 | 0.15 | 0.16 | 0 | 0 | 0 | 0 |
| 3.35 | 0.50 | 0.98 | 0.19 | 0.28 | 0.01 | 1.62 | 0.16 | 0 | 0 | 0.03 |
| 3.45 | 0.47 | 0.90 | 0.24 | 0.21 | 0 | 4.90 | 1.24 | 0 | 0.02 | 0.45 |
| 3.55 | 0.58 | 0.66 | 0.28 | 0.22 | 0 | 5.74 | 1.57 | 0.01 | 0.86 | 4.41 |
| 3.65 | 0.65 | 0.46 | 0.24 | 0.27 | 0 | 3.54 | 2.13 | 0.22 | 2.14 | 6.50 |
| 3.75 | 0.62 | 0.42 | 0.33 | 0.33 | 0 | 1.76 | 3.17 | 1.41 | 2.45 | 1.96 |
| 3.85 | 0.65 | 0.49 | 0.48 | 0.44 | 0.01 | 1.63 | 4.79 | 2.01 | 4.63 | 1.81 |
| 3.95 | 0.89 | 0.75 | 0.54 | 0.50 | 0.01 | 2.44 | 3.86 | 2.98 | 7.51 | 3.45 |
| 4.05 | 1.14 | 1.07 | 0.56 | 0.50 | 0.06 | 2.91 | 1.02 | 3.95 | 7.77 | 4.39 |
| 4.15 | 1.13 | 1.43 | 0.52 | 0.57 | 0.34 | 3.18 | 0.08 | 2.88 | 5.29 | 4.06 |
| 4.25 | 0.93 | 1.77 | 0.60 | 0.60 | 0.91 | 2.27 | 0.07 | 1.59 | 1.87 | 1.53 |
| 4.35 | 0.75 | 1.86 | 0.82 | 0.74 | 1.97 | 1.34 | 0.25 | 1.14 | 0.24 | 0.29 |
| 4.45 | 0.72 | 1.80 | 1.38 | 1.27 | 3.55 | 0.83 | 0.59 | 1.01 | 0 | 0 |
| 4.55 | 0.76 | 1.85 | 2.07 | 2.00 | 4.22 | 0.47 | 0.63 | 0.31 | 0 | 0 |
| 4.65 | 0.92 | 1.63 | 2.76 | 2.55 | 2.44 | 0.17 | 0.72 | 0.03 | 0 | 0 |
| 4.75 | 1.10 | 1.24 | 2.66 | 2.60 | 0.83 | 0.08 | 0.70 | 0.01 | 0 | 0 |
| 4.85 | 1.23 | 0.95 | 1.98 | 2.08 | 0.47 | 0.26 | 0.76 | 0.09 | 0.05 | 0 |
| 4.95 | 1.26 | 0.81 | 1.29 | 1.24 | 0.70 | 0.43 | 0.52 | 0.41 | 0.19 | 0 |
| 5.05 | 1.15 | 0.71 | 0.96 | 0.72 | 0.62 | 0.34 | 0.29 | 0.63 | 0.56 | 0 |
| 5.15 | 0.99 | 0.61 | 0.66 | 0.63 | 0.45 | 0.45 | 0.46 | 0.52 | 0.82 | 0 |
| 5.25 | 0.94 | 0.50 | 0.48 | 0.68 | 0.62 | 0.74 | 0.56 | 0.20 | 0.51 | 0 |
| 5.35 | 0.96 | 0.47 | 0.37 | 0.64 | 0.64 | 0.48 | 0.48 | 0.13 | 0.25 | 0.03 |
| 5.45 | 0.99 | 0.56 | 0.39 | 0.72 | 0.49 | 0.29 | 0.47 | 0.54 | 0.05 | 0.26 |
| 5.55 | 1.07 | 0.79 | 0.45 | 0.76 | 1.43 | 0.31 | 0.45 | 1.93 | 0.02 | 1.41 |
| 5.65 | 1.21 | 1.10 | 0.53 | 0.70 | 3.24 | 0.16 | 0.63 | 3.09 | 0.20 | 3.90 |
| 5.75 | 1.20 | 1.36 | 0.62 | 0.64 | 2.86 | 0.05 | 0.58 | 2.31 | 0.41 | 3.60 |
| 5.85 | 1.02 | 1.54 | 0.72 | 0.75 | 1.44 | 0.09 | 0.55 | 0.93 | 0.50 | 1.24 |
| 5.95 | 0.87 | 1.57 | 0.81 | 0.95 | 0.92 | 0.19 | 0.88 | 0.14 | 0.45 | 0.17 |

At 650 K:

| r (Å) | O–O | O–Mo | O–La | O–Pr | Mo–Mo | Mo–La | Mo–Pr | La–La | La–Pr | Pr–Pr |
| --- | --- | --- | --- | --- | --- | --- | --- | --- | --- | --- |
| 1.35 | 0.04 | 0 | 0 | 0 | 0 | 0 | 0 | 0 | 0 | 0 |
| 1.45 | 0.35 | 0 | 0 | 0 | 0 | 0 | 0 | 0 | 0 | 0 |
| 1.55 | 0.22 | 0.01 | 0 | 0 | 0 | 0 | 0 | 0 | 0 | 0 |
| 1.65 | 0.01 | 1.75 | 0 | 0 | 0 | 0 | 0 | 0 | 0 | 0 |
| 1.75 | 0 | 8.33 | 0 | 0 | 0 | 0 | 0 | 0 | 0 | 0 |
| 1.85 | 0 | 6.83 | 0 | 0 | 0 | 0 | 0 | 0 | 0 | 0 |
| 1.95 | 0 | 3.69 | 0 | 0.05 | 0 | 0 | 0 | 0 | 0 | 0 |
| 2.05 | 0 | 1.15 | 0 | 0.53 | 0 | 0 | 0 | 0 | 0 | 0 |
| 2.15 | 0 | 0.60 | 0.09 | 1.51 | 0 | 0 | 0 | 0 | 0 | 0 |
| 2.25 | 0.02 | 0.60 | 1.05 | 3.17 | 0 | 0 | 0 | 0 | 0 | 0 |
| 2.35 | 0.14 | 0.51 | 3.26 | 4.44 | 0 | 0 | 0 | 0 | 0 | 0 |
| 2.45 | 0.60 | 0.29 | 4.80 | 4.25 | 0 | 0 | 0 | 0 | 0 | 0 |
| 2.55 | 1.26 | 0.19 | 4.42 | 3.08 | 0 | 0 | 0 | 0 | 0 | 0 |
| 2.65 | 1.94 | 0.11 | 3.09 | 1.97 | 0 | 0 | 0 | 0 | 0 | 0 |
| 2.75 | 2.67 | 0.12 | 2.11 | 1.36 | 0 | 0 | 0 | 0 | 0 | 0 |
| 2.85 | 2.80 | 0.14 | 1.33 | 0.90 | 0.08 | 0 | 0 | 0 | 0 | 0 |
| 2.95 | 2.42 | 0.20 | 0.82 | 0.60 | 0.64 | 0 | 0 | 0 | 0 | 0 |
| 3.05 | 1.79 | 0.25 | 0.58 | 0.40 | 1.72 | 0 | 0 | 0 | 0 | 0 |
| 3.15 | 1.28 | 0.44 | 0.41 | 0.30 | 1.11 | 0.02 | 0 | 0 | 0 | 0 |
| 3.25 | 0.88 | 0.59 | 0.35 | 0.22 | 0.60 | 0.28 | 0.04 | 0 | 0 | 0.03 |
| 3.35 | 0.64 | 0.80 | 0.28 | 0.25 | 0.43 | 1.44 | 0.44 | 0 | 0 | 0.19 |
| 3.45 | 0.61 | 0.82 | 0.28 | 0.24 | 0.25 | 3.49 | 1.16 | 0.02 | 0.17 | 1.31 |
| 3.55 | 0.62 | 0.70 | 0.29 | 0.27 | 0.12 | 4.94 | 1.72 | 0.08 | 0.69 | 3.39 |
| 3.65 | 0.66 | 0.62 | 0.30 | 0.33 | 0.02 | 4.11 | 2.16 | 0.43 | 1.74 | 4.64 |
| 3.75 | 0.69 | 0.53 | 0.35 | 0.36 | 0.01 | 2.89 | 3.17 | 1.22 | 3.01 | 3.57 |
| 3.85 | 0.74 | 0.61 | 0.43 | 0.41 | 0.01 | 2.34 | 3.69 | 2.36 | 4.49 | 2.54 |
| 3.95 | 0.87 | 0.79 | 0.51 | 0.46 | 0.14 | 2.64 | 3.22 | 3.09 | 6.14 | 3.13 |
| 4.05 | 0.98 | 1.09 | 0.59 | 0.45 | 0.21 | 3.15 | 1.92 | 2.74 | 6.53 | 3.98 |
| 4.15 | 0.97 | 1.34 | 0.61 | 0.54 | 0.32 | 2.74 | 0.64 | 2.28 | 5.19 | 3.51 |
| 4.25 | 0.91 | 1.56 | 0.69 | 0.63 | 0.94 | 2.05 | 0.31 | 1.84 | 3.03 | 1.99 |
| 4.35 | 0.80 | 1.65 | 0.92 | 0.87 | 1.70 | 1.38 | 0.34 | 1.44 | 1.36 | 0.70 |
| 4.45 | 0.79 | 1.74 | 1.38 | 1.29 | 2.75 | 0.87 | 0.44 | 1.19 | 0.44 | 0.17 |
| 4.55 | 0.81 | 1.79 | 1.89 | 1.81 | 3.23 | 0.50 | 0.51 | 0.63 | 0.07 | 0.02 |
| 4.65 | 0.92 | 1.62 | 2.29 | 2.19 | 2.66 | 0.26 | 0.55 | 0.23 | 0.02 | 0.01 |
| 4.75 | 1.04 | 1.38 | 2.32 | 2.29 | 1.74 | 0.21 | 0.61 | 0.13 | 0.02 | 0 |
| 4.85 | 1.15 | 1.08 | 1.98 | 2.03 | 1.08 | 0.25 | 0.66 | 0.11 | 0.06 | 0 |
| 4.95 | 1.17 | 0.85 | 1.51 | 1.49 | 0.72 | 0.37 | 0.63 | 0.20 | 0.18 | 0 |
| 5.05 | 1.12 | 0.73 | 1.07 | 1.07 | 0.63 | 0.39 | 0.43 | 0.46 | 0.37 | 0 |
| 5.15 | 1.05 | 0.59 | 0.77 | 0.81 | 0.59 | 0.43 | 0.38 | 0.43 | 0.48 | 0 |
| 5.25 | 1.01 | 0.52 | 0.59 | 0.68 | 0.68 | 0.51 | 0.45 | 0.47 | 0.57 | 0.06 |
| 5.35 | 1.02 | 0.55 | 0.47 | 0.65 | 0.68 | 0.43 | 0.49 | 0.64 | 0.38 | 0.23 |
| 5.45 | 1.04 | 0.62 | 0.45 | 0.63 | 0.89 | 0.34 | 0.57 | 0.92 | 0.24 | 0.53 |
| 5.55 | 1.09 | 0.83 | 0.48 | 0.73 | 1.53 | 0.23 | 0.48 | 1.58 | 0.15 | 1.64 |
| 5.65 | 1.12 | 1.06 | 0.52 | 0.73 | 2.30 | 0.25 | 0.55 | 2.10 | 0.15 | 2.48 |
| 5.75 | 1.10 | 1.27 | 0.62 | 0.73 | 2.31 | 0.21 | 0.61 | 2.05 | 0.33 | 2.80 |
| 5.85 | 1.05 | 1.44 | 0.73 | 0.80 | 1.78 | 0.18 | 0.65 | 1.22 | 0.40 | 1.88 |
| 5.95 | 0.99 | 1.44 | 0.89 | 0.88 | 1.22 | 0.18 | 0.75 | 0.57 | 0.47 | 0.84 |

At 975 K:

| r (Å) | O–O | O–Mo | O–La | O–Pr | Mo–Mo | Mo–La | Mo–Pr | La–La | La–Pr | Pr–Pr |
| --- | --- | --- | --- | --- | --- | --- | --- | --- | --- | --- |
| 1.25 | 0.02 | 0 | 0 | 0 | 0 | 0 | 0 | 0 | 0 | 0 |
| 1.35 | 0.11 | 0 | 0 | 0 | 0 | 0 | 0 | 0 | 0 | 0 |
| 1.45 | 0.27 | 0 | 0 | 0 | 0 | 0 | 0 | 0 | 0 | 0 |
| 1.55 | 0.22 | 0.06 | 0 | 0 | 0 | 0 | 0 | 0 | 0 | 0 |
| 1.65 | 0.03 | 2.15 | 0 | 0 | 0 | 0 | 0 | 0 | 0 | 0 |
| 1.75 | 0 | 9.08 | 0 | 0 | 0 | 0 | 0 | 0 | 0 | 0 |
| 1.85 | 0 | 6.87 | 0 | 0.01 | 0 | 0 | 0 | 0 | 0 | 0 |
| 1.95 | 0 | 2.69 | 0 | 0.11 | 0 | 0 | 0 | 0 | 0 | 0 |
| 2.05 | 0 | 1.02 | 0.01 | 0.51 | 0 | 0 | 0 | 0 | 0 | 0 |
| 2.15 | 0.01 | 0.37 | 0.34 | 1.55 | 0 | 0 | 0 | 0 | 0 | 0 |
| 2.25 | 0.04 | 0.26 | 1.50 | 3.04 | 0 | 0 | 0 | 0 | 0 | 0 |
| 2.35 | 0.18 | 0.25 | 3.35 | 3.92 | 0 | 0 | 0 | 0 | 0 | 0 |
| 2.45 | 0.57 | 0.26 | 4.47 | 3.81 | 0 | 0 | 0 | 0 | 0 | 0 |
| 2.55 | 1.18 | 0.24 | 4.14 | 3.06 | 0 | 0 | 0 | 0 | 0 | 0 |
| 2.65 | 1.86 | 0.25 | 2.99 | 2.10 | 0 | 0 | 0 | 0 | 0 | 0 |
| 2.75 | 2.34 | 0.27 | 1.97 | 1.40 | 0 | 0 | 0 | 0 | 0 | 0 |
| 2.85 | 2.56 | 0.34 | 1.22 | 1.06 | 0 | 0 | 0 | 0 | 0 | 0 |
| 2.95 | 2.30 | 0.42 | 0.81 | 0.73 | 0.06 | 0 | 0 | 0 | 0 | 0 |
| 3.05 | 1.84 | 0.51 | 0.55 | 0.56 | 0.07 | 0 | 0 | 0 | 0 | 0 |
| 3.15 | 1.41 | 0.61 | 0.38 | 0.42 | 0.13 | 0.02 | 0.02 | 0 | 0 | 0 |
| 3.25 | 1.03 | 0.67 | 0.27 | 0.31 | 0.24 | 0.20 | 0.11 | 0 | 0 | 0.04 |
| 3.35 | 0.84 | 0.74 | 0.25 | 0.23 | 0.35 | 0.57 | 0.69 | 0 | 0.01 | 0.21 |
| 3.45 | 0.73 | 0.82 | 0.24 | 0.22 | 0.44 | 1.80 | 1.32 | 0.02 | 0.13 | 0.94 |
| 3.55 | 0.71 | 0.75 | 0.25 | 0.25 | 0.61 | 2.98 | 1.95 | 0.21 | 0.49 | 2.62 |
| 3.65 | 0.74 | 0.71 | 0.29 | 0.29 | 0.52 | 3.52 | 2.05 | 0.63 | 1.50 | 4.21 |
| 3.75 | 0.77 | 0.73 | 0.38 | 0.34 | 0.85 | 3.66 | 2.36 | 1.67 | 3.08 | 4.73 |
| 3.85 | 0.81 | 0.75 | 0.43 | 0.40 | 0.91 | 3.94 | 2.52 | 2.53 | 4.53 | 4.44 |
| 3.95 | 0.86 | 0.79 | 0.56 | 0.47 | 0.94 | 4.01 | 2.63 | 2.96 | 5.34 | 3.83 |
| 4.05 | 0.87 | 0.87 | 0.67 | 0.50 | 1.16 | 4.05 | 2.33 | 2.66 | 5.52 | 3.44 |
| 4.15 | 0.91 | 1.05 | 0.78 | 0.61 | 1.28 | 3.34 | 1.81 | 2.07 | 4.61 | 2.50 |
| 4.25 | 0.87 | 1.28 | 0.95 | 0.71 | 1.39 | 2.15 | 1.40 | 1.67 | 3.35 | 1.55 |
| 4.35 | 0.83 | 1.53 | 1.17 | 0.91 | 1.64 | 1.27 | 0.86 | 1.24 | 2.23 | 0.97 |
| 4.45 | 0.84 | 1.70 | 1.45 | 1.24 | 2.01 | 0.72 | 0.57 | 0.99 | 1.15 | 0.26 |
| 4.55 | 0.85 | 1.76 | 1.75 | 1.53 | 2.34 | 0.40 | 0.40 | 0.60 | 0.55 | 0.09 |
| 4.65 | 0.90 | 1.65 | 1.86 | 1.88 | 2.07 | 0.30 | 0.30 | 0.35 | 0.27 | 0.03 |
| 4.75 | 0.99 | 1.38 | 1.92 | 1.93 | 1.88 | 0.30 | 0.29 | 0.19 | 0.15 | 0.01 |
| 4.85 | 1.07 | 1.14 | 1.72 | 1.96 | 1.46 | 0.33 | 0.29 | 0.17 | 0.11 | 0 |
| 4.95 | 1.09 | 0.96 | 1.45 | 1.67 | 1.15 | 0.35 | 0.32 | 0.18 | 0.14 | 0 |
| 5.05 | 1.07 | 0.78 | 1.14 | 1.39 | 0.81 | 0.31 | 0.32 | 0.28 | 0.14 | 0.01 |
| 5.15 | 1.05 | 0.69 | 0.93 | 1.12 | 0.54 | 0.33 | 0.30 | 0.37 | 0.19 | 0.06 |
| 5.25 | 1.03 | 0.67 | 0.80 | 0.93 | 0.54 | 0.39 | 0.43 | 0.52 | 0.29 | 0.13 |
| 5.35 | 1.02 | 0.67 | 0.73 | 0.72 | 0.60 | 0.35 | 0.37 | 0.77 | 0.33 | 0.31 |
| 5.45 | 1.05 | 0.75 | 0.66 | 0.65 | 0.96 | 0.30 | 0.40 | 1.11 | 0.35 | 0.77 |
| 5.55 | 1.06 | 0.87 | 0.65 | 0.59 | 1.26 | 0.27 | 0.55 | 1.50 | 0.38 | 1.53 |
| 5.65 | 1.08 | 0.96 | 0.67 | 0.63 | 1.74 | 0.33 | 0.57 | 1.83 | 0.36 | 1.94 |
| 5.75 | 1.07 | 1.11 | 0.67 | 0.67 | 1.93 | 0.32 | 0.56 | 1.90 | 0.39 | 2.11 |
| 5.85 | 1.04 | 1.20 | 0.74 | 0.77 | 1.45 | 0.27 | 0.60 | 1.30 | 0.45 | 1.73 |
| 5.95 | 1.01 | 1.27 | 0.81 | 0.86 | 1.23 | 0.28 | 0.64 | 0.82 | 0.47 | 1.18 |

At 1300 K:

| r (Å) | O–O | O–Mo | O–La | O–Pr | Mo–Mo | Mo–La | Mo–Pr | La–La | La–Pr | Pr–Pr |
| --- | --- | --- | --- | --- | --- | --- | --- | --- | --- | --- |
| 1.25 | 0.02 | 0 | 0 | 0 | 0 | 0 | 0 | 0 | 0 | 0 |
| 1.35 | 0.14 | 0 | 0 | 0 | 0 | 0 | 0 | 0 | 0 | 0 |
| 1.45 | 0.26 | 0 | 0 | 0 | 0 | 0 | 0 | 0 | 0 | 0 |
| 1.55 | 0.19 | 0.07 | 0 | 0 | 0 | 0 | 0 | 0 | 0 | 0 |
| 1.65 | 0.05 | 2.59 | 0 | 0 | 0 | 0 | 0 | 0 | 0 | 0 |
| 1.75 | 0.01 | 8.91 | 0 | 0 | 0 | 0 | 0 | 0 | 0 | 0 |
| 1.85 | 0 | 7.01 | 0 | 0.03 | 0 | 0 | 0 | 0 | 0 | 0 |
| 1.95 | 0 | 2.65 | 0 | 0.26 | 0 | 0 | 0 | 0 | 0 | 0 |
| 2.05 | 0 | 0.95 | 0.08 | 0.81 | 0 | 0 | 0 | 0 | 0 | 0 |
| 2.15 | 0.02 | 0.42 | 0.60 | 1.80 | 0 | 0 | 0 | 0 | 0 | 0 |
| 2.25 | 0.06 | 0.24 | 1.85 | 2.93 | 0 | 0 | 0 | 0 | 0 | 0 |
| 2.35 | 0.24 | 0.19 | 3.34 | 3.53 | 0 | 0 | 0 | 0 | 0 | 0 |
| 2.45 | 0.62 | 0.19 | 3.97 | 3.48 | 0 | 0 | 0 | 0 | 0 | 0 |
| 2.55 | 1.15 | 0.19 | 3.74 | 2.78 | 0 | 0 | 0 | 0 | 0 | 0 |
| 2.65 | 1.78 | 0.23 | 2.76 | 2.06 | 0 | 0 | 0 | 0 | 0 | 0 |
| 2.75 | 2.22 | 0.30 | 1.95 | 1.48 | 0 | 0 | 0 | 0 | 0 | 0 |
| 2.85 | 2.35 | 0.36 | 1.34 | 1.08 | 0 | 0 | 0 | 0 | 0 | 0 |
| 2.95 | 2.18 | 0.44 | 0.91 | 0.80 | 0 | 0 | 0 | 0 | 0 | 0 |
| 3.05 | 1.81 | 0.50 | 0.62 | 0.66 | 0 | 0 | 0.01 | 0 | 0 | 0 |
| 3.15 | 1.45 | 0.56 | 0.46 | 0.49 | 0.09 | 0.03 | 0.10 | 0 | 0 | 0 |
| 3.25 | 1.12 | 0.66 | 0.40 | 0.42 | 0.04 | 0.17 | 0.28 | 0 | 0.01 | 0.07 |
| 3.35 | 0.92 | 0.67 | 0.30 | 0.36 | 0.15 | 0.61 | 0.84 | 0.01 | 0.01 | 0.30 |
| 3.45 | 0.82 | 0.75 | 0.28 | 0.34 | 0.22 | 1.34 | 1.33 | 0.08 | 0.23 | 0.94 |
| 3.55 | 0.77 | 0.74 | 0.31 | 0.31 | 0.38 | 2.36 | 1.70 | 0.28 | 0.67 | 2.41 |
| 3.65 | 0.79 | 0.82 | 0.31 | 0.35 | 0.75 | 2.90 | 1.91 | 0.73 | 1.63 | 3.47 |
| 3.75 | 0.78 | 0.83 | 0.37 | 0.38 | 1.05 | 3.47 | 2.08 | 1.58 | 3.14 | 4.33 |
| 3.85 | 0.80 | 0.78 | 0.48 | 0.39 | 1.01 | 3.84 | 2.26 | 2.17 | 4.42 | 4.29 |
| 3.95 | 0.81 | 0.84 | 0.57 | 0.46 | 1.10 | 4.32 | 2.38 | 2.58 | 4.85 | 4.12 |
| 4.05 | 0.84 | 0.95 | 0.66 | 0.51 | 1.20 | 4.10 | 2.46 | 2.52 | 5.25 | 3.57 |
| 4.15 | 0.86 | 1.01 | 0.80 | 0.65 | 1.33 | 3.55 | 1.99 | 2.20 | 4.10 | 3.00 |
| 4.25 | 0.87 | 1.25 | 0.94 | 0.76 | 1.54 | 2.50 | 1.56 | 1.76 | 3.35 | 1.84 |
| 4.35 | 0.88 | 1.41 | 1.13 | 0.96 | 1.65 | 1.67 | 1.15 | 1.54 | 2.34 | 1.07 |
| 4.45 | 0.88 | 1.62 | 1.36 | 1.20 | 1.80 | 1.05 | 0.77 | 1.09 | 1.64 | 0.43 |
| 4.55 | 0.89 | 1.67 | 1.54 | 1.45 | 1.96 | 0.59 | 0.45 | 0.71 | 0.87 | 0.21 |
| 4.65 | 0.93 | 1.52 | 1.70 | 1.63 | 1.96 | 0.43 | 0.31 | 0.44 | 0.46 | 0.08 |
| 4.75 | 0.99 | 1.40 | 1.70 | 1.76 | 1.78 | 0.31 | 0.23 | 0.26 | 0.22 | 0.01 |
| 4.85 | 1.02 | 1.19 | 1.61 | 1.75 | 1.71 | 0.29 | 0.26 | 0.23 | 0.17 | 0.01 |
| 4.95 | 1.05 | 0.98 | 1.49 | 1.63 | 1.45 | 0.35 | 0.24 | 0.14 | 0.11 | 0 |
| 5.05 | 1.07 | 0.87 | 1.25 | 1.42 | 1.06 | 0.31 | 0.31 | 0.20 | 0.12 | 0.04 |
| 5.15 | 1.06 | 0.77 | 1.09 | 1.19 | 0.87 | 0.31 | 0.28 | 0.26 | 0.17 | 0.08 |
| 5.25 | 1.05 | 0.74 | 0.96 | 1.01 | 0.70 | 0.30 | 0.36 | 0.48 | 0.20 | 0.23 |
| 5.35 | 1.02 | 0.72 | 0.85 | 0.85 | 0.77 | 0.30 | 0.36 | 0.70 | 0.26 | 0.44 |
| 5.45 | 1.02 | 0.79 | 0.77 | 0.71 | 0.98 | 0.35 | 0.50 | 1.17 | 0.37 | 0.82 |
| 5.55 | 1.04 | 0.84 | 0.73 | 0.64 | 1.09 | 0.31 | 0.47 | 1.44 | 0.35 | 1.24 |
| 5.65 | 1.07 | 0.97 | 0.68 | 0.67 | 1.38 | 0.29 | 0.49 | 1.62 | 0.47 | 1.60 |
| 5.75 | 1.05 | 1.04 | 0.70 | 0.70 | 1.49 | 0.29 | 0.58 | 1.68 | 0.45 | 1.91 |
| 5.85 | 1.04 | 1.14 | 0.73 | 0.78 | 1.34 | 0.31 | 0.57 | 1.39 | 0.44 | 1.47 |
| 5.95 | 1.04 | 1.22 | 0.83 | 0.88 | 1.07 | 0.33 | 0.58 | 0.97 | 0.44 | 1.38 |

At 1650 K:

| r (Å) | O–O | O–Mo | O–La | O–Pr | Mo–Mo | Mo–La | Mo–Pr | La–La | La–Pr | Pr–Pr |
| --- | --- | --- | --- | --- | --- | --- | --- | --- | --- | --- |
| 1.25 | 0.03 | 0 | 0 | 0 | 0 | 0 | 0 | 0 | 0 | 0 |
| 1.35 | 0.13 | 0 | 0 | 0 | 0 | 0 | 0 | 0 | 0 | 0 |
| 1.45 | 0.29 | 0 | 0 | 0 | 0 | 0 | 0 | 0 | 0 | 0 |
| 1.55 | 0.24 | 0.08 | 0 | 0 | 0 | 0 | 0 | 0 | 0 | 0 |
| 1.65 | 0.08 | 2.87 | 0 | 0 | 0 | 0 | 0 | 0 | 0 | 0 |
| 1.75 | 0.01 | 9.18 | 0 | 0.01 | 0 | 0 | 0 | 0 | 0 | 0 |
| 1.85 | 0 | 6.60 | 0 | 0.04 | 0 | 0 | 0 | 0 | 0 | 0 |
| 1.95 | 0 | 2.84 | 0.01 | 0.19 | 0 | 0 | 0 | 0 | 0 | 0 |
| 2.05 | 0.01 | 1.10 | 0.23 | 0.79 | 0 | 0 | 0 | 0 | 0 | 0 |
| 2.15 | 0.03 | 0.58 | 0.95 | 1.90 | 0 | 0 | 0 | 0 | 0 | 0 |
| 2.25 | 0.11 | 0.37 | 2.07 | 2.97 | 0 | 0 | 0 | 0 | 0 | 0 |
| 2.35 | 0.30 | 0.26 | 3.17 | 3.44 | 0 | 0 | 0 | 0 | 0 | 0 |
| 2.45 | 0.70 | 0.20 | 3.47 | 3.33 | 0 | 0 | 0 | 0 | 0 | 0 |
| 2.55 | 1.16 | 0.22 | 3.12 | 2.68 | 0 | 0 | 0 | 0 | 0 | 0 |
| 2.65 | 1.66 | 0.21 | 2.49 | 1.99 | 0 | 0 | 0 | 0 | 0 | 0 |
| 2.75 | 2.03 | 0.23 | 1.85 | 1.42 | 0 | 0 | 0 | 0 | 0 | 0 |
| 2.85 | 2.17 | 0.27 | 1.40 | 1.11 | 0.01 | 0 | 0 | 0 | 0 | 0 |
| 2.95 | 1.99 | 0.32 | 1.02 | 0.90 | 0 | 0 | 0.03 | 0 | 0 | 0 |
| 3.05 | 1.73 | 0.39 | 0.82 | 0.68 | 0.06 | 0.03 | 0.13 | 0 | 0.01 | 0 |
| 3.15 | 1.46 | 0.47 | 0.64 | 0.60 | 0.09 | 0.15 | 0.24 | 0 | 0 | 0.03 |
| 3.25 | 1.21 | 0.53 | 0.57 | 0.53 | 0.18 | 0.47 | 0.66 | 0.01 | 0.03 | 0.04 |
| 3.35 | 1.06 | 0.63 | 0.49 | 0.46 | 0.27 | 0.97 | 1.11 | 0.08 | 0.12 | 0.32 |
| 3.45 | 0.92 | 0.70 | 0.46 | 0.45 | 0.36 | 1.82 | 1.54 | 0.23 | 0.45 | 1.17 |
| 3.55 | 0.87 | 0.74 | 0.42 | 0.45 | 0.42 | 2.18 | 1.85 | 0.46 | 1.06 | 2.08 |
| 3.65 | 0.84 | 0.82 | 0.47 | 0.44 | 0.56 | 2.76 | 1.97 | 0.83 | 2.13 | 3.45 |
| 3.75 | 0.81 | 0.89 | 0.51 | 0.47 | 0.71 | 3.11 | 2.32 | 1.58 | 3.00 | 3.93 |
| 3.85 | 0.79 | 0.90 | 0.53 | 0.46 | 0.79 | 3.40 | 2.24 | 1.76 | 3.88 | 4.10 |
| 3.95 | 0.80 | 1.01 | 0.60 | 0.50 | 0.96 | 3.46 | 2.06 | 2.15 | 4.14 | 3.91 |
| 4.05 | 0.82 | 1.11 | 0.66 | 0.56 | 1.20 | 3.51 | 1.92 | 1.90 | 3.87 | 3.33 |
| 4.15 | 0.84 | 1.17 | 0.74 | 0.61 | 1.10 | 3.05 | 1.68 | 1.79 | 3.40 | 2.33 |
| 4.25 | 0.83 | 1.28 | 0.85 | 0.74 | 1.24 | 2.45 | 1.26 | 1.70 | 3.23 | 2.00 |
| 4.35 | 0.85 | 1.36 | 0.97 | 0.89 | 1.32 | 1.75 | 1.03 | 1.44 | 2.43 | 1.41 |
| 4.45 | 0.91 | 1.38 | 1.18 | 1.06 | 1.40 | 1.45 | 0.74 | 1.09 | 1.83 | 1.05 |
| 4.55 | 0.91 | 1.37 | 1.35 | 1.28 | 1.68 | 1.12 | 0.65 | 0.91 | 1.33 | 0.47 |
| 4.65 | 0.94 | 1.30 | 1.45 | 1.42 | 1.55 | 0.78 | 0.48 | 0.74 | 1.09 | 0.36 |
| 4.75 | 0.98 | 1.23 | 1.54 | 1.51 | 1.54 | 0.60 | 0.39 | 0.62 | 0.73 | 0.22 |
| 4.85 | 1.00 | 1.15 | 1.51 | 1.54 | 1.52 | 0.61 | 0.38 | 0.53 | 0.48 | 0.13 |
| 4.95 | 1.02 | 0.99 | 1.48 | 1.51 | 1.61 | 0.45 | 0.38 | 0.48 | 0.38 | 0.13 |
| 5.05 | 1.04 | 0.91 | 1.35 | 1.40 | 1.38 | 0.43 | 0.37 | 0.39 | 0.29 | 0.17 |
| 5.15 | 1.05 | 0.85 | 1.22 | 1.29 | 1.34 | 0.35 | 0.34 | 0.52 | 0.21 | 0.20 |
| 5.25 | 1.07 | 0.84 | 1.07 | 1.12 | 1.36 | 0.27 | 0.43 | 0.69 | 0.27 | 0.26 |
| 5.35 | 1.08 | 0.83 | 0.98 | 0.97 | 1.37 | 0.27 | 0.34 | 0.76 | 0.26 | 0.54 |
| 5.45 | 1.06 | 0.87 | 0.88 | 0.91 | 1.30 | 0.30 | 0.40 | 0.94 | 0.29 | 0.78 |
| 5.55 | 1.06 | 0.94 | 0.82 | 0.81 | 1.18 | 0.24 | 0.37 | 1.14 | 0.31 | 1.09 |
| 5.65 | 1.07 | 1.02 | 0.78 | 0.78 | 1.22 | 0.29 | 0.42 | 1.07 | 0.34 | 1.10 |
| 5.75 | 1.05 | 1.10 | 0.78 | 0.76 | 1.24 | 0.28 | 0.52 | 1.25 | 0.39 | 1.47 |
| 5.85 | 1.05 | 1.09 | 0.79 | 0.81 | 1.22 | 0.32 | 0.54 | 1.14 | 0.43 | 1.42 |
| 5.95 | 1.03 | 1.18 | 0.81 | 0.84 | 1.11 | 0.40 | 0.65 | 1.01 | 0.40 | 1.17 |

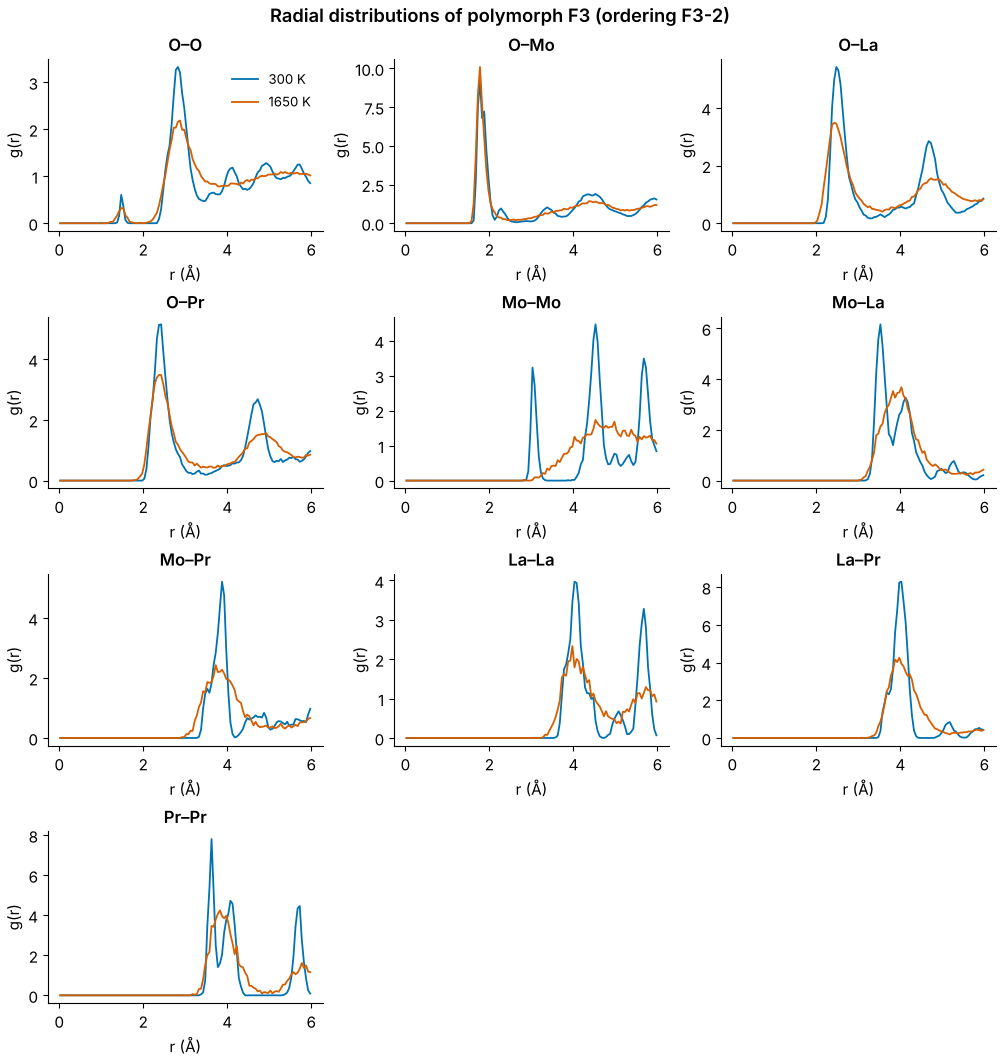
The radial distribution of each pair of elements in polymorph F3 (ordering F3-2), at 300 and 1650 K.

The number of neighbours is the integral of 4πr²ρ g(r) out to the minimum after the first peak, on the finer steps. A peak under 0.8 doesn't count, and a pair is left out unless g(r), smoothed, then falls to under 1 and under 0.6 of the peak within the range gathered.

| T (K) | Pair | Peak (Å) | Height | Minimum (Å) | Of the second round the first | Of the first round the second |
| --- | --- | --- | --- | --- | --- | --- |
| 300 | O–O | 2.83 | 3.3 | 3.45 | 8.70 | 8.70 |
| 650 | O–O | 2.83 | 2.8 | 3.50 | 8.81 | 8.81 |
| 975 | O–O | 2.83 | 2.6 | 3.55 | 8.91 | 8.91 |
| 1300 | O–O | 2.83 | 2.4 | 3.65 | 9.27 | 9.27 |
| 1650 | O–O | 2.88 | 2.2 | 3.90 | 10.62 | 10.62 |
| 300 | O–Mo | 1.78 | 9.2 | 2.65 | 0.87 | 5.24 |
| 650 | O–Mo | 1.78 | 9.5 | 2.75 | 0.87 | 5.19 |
| 975 | O–Mo | 1.78 | 10.2 | 2.55 | 0.78 | 4.67 |
| 1300 | O–Mo | 1.78 | 9.6 | 2.45 | 0.75 | 4.49 |
| 1650 | O–Mo | 1.78 | 10.1 | 2.55 | 0.77 | 4.60 |
| 300 | O–La | 2.48 | 5.4 | 3.35 | 1.56 | 9.34 |
| 650 | O–La | 2.48 | 4.9 | 3.55 | 1.60 | 9.63 |
| 975 | O–La | 2.48 | 4.7 | 3.50 | 1.50 | 9.02 |
| 1300 | O–La | 2.48 | 4.0 | 3.45 | 1.47 | 8.80 |
| 1650 | O–La | 2.43 | 3.5 | 3.60 | 1.52 | 9.12 |
| 300 | O–Pr | 2.43 | 5.2 | 3.50 | 1.13 | 9.01 |
| 650 | O–Pr | 2.38 | 4.6 | 3.30 | 1.07 | 8.60 |
| 975 | O–Pr | 2.38 | 4.0 | 3.45 | 1.09 | 8.71 |
| 1300 | O–Pr | 2.38 | 3.6 | 3.55 | 1.11 | 8.86 |
| 1650 | O–Pr | 2.38 | 3.5 | 3.50 | 1.08 | 8.67 |
| 300 | Mo–Mo | 3.03 | 3.2 | 3.50 | 0.50 | 0.50 |
| 650 | Mo–Mo | 3.08 | 1.9 | 3.80 | 0.50 | 0.50 |
| 975 | Mo–Mo | 4.58 | 2.4 | 5.25 | 4.42 | 4.42 |
| 1300 | Mo–Mo | 4.67 | 2.0 | 5.30 | 4.57 | 4.57 |
| 1300 | Mo–La | 3.98 | 4.4 | 5.75 | 5.83 | 5.83 |
| 1650 | Mo–La | 4.03 | 3.7 | 5.60 | 5.60 | 5.60 |
| 300 | Mo–Pr | 3.88 | 5.2 | 4.25 | 2.00 | 2.67 |
| 650 | Mo–Pr | 3.83 | 3.8 | 4.30 | 2.03 | 2.71 |
| 975 | Mo–Pr | 3.93 | 2.7 | 4.80 | 2.46 | 3.29 |
| 1300 | Mo–Pr | 4.03 | 2.6 | 4.80 | 2.44 | 3.26 |
| 1650 | Mo–Pr | 3.73 | 2.4 | 5.15 | 2.60 | 3.47 |
| 300 | La–La | 4.03 | 4.0 | 4.75 | 3.00 | 3.00 |
| 650 | La–La | 3.93 | 3.2 | 4.85 | 3.02 | 3.02 |
| 975 | La–La | 3.98 | 3.0 | 4.90 | 2.97 | 2.97 |
| 1300 | La–La | 3.98 | 2.7 | 5.00 | 2.99 | 2.99 |
| 1650 | La–La | 3.98 | 2.3 | 5.05 | 3.01 | 3.01 |
| 300 | La–Pr | 4.03 | 8.3 | 4.60 | 4.00 | 5.33 |
| 650 | La–Pr | 4.03 | 6.7 | 4.70 | 4.00 | 5.33 |
| 975 | La–Pr | 4.03 | 5.6 | 4.90 | 4.02 | 5.35 |
| 1300 | La–Pr | 4.03 | 5.4 | 5.00 | 4.01 | 5.34 |
| 1650 | La–Pr | 3.98 | 4.3 | 5.20 | 4.05 | 5.40 |
| 975 | Pr–Pr | 3.73 | 5.0 | 4.95 | 3.33 | 3.33 |
| 1300 | Pr–Pr | 3.78 | 4.5 | 4.90 | 3.33 | 3.33 |
| 1650 | Pr–Pr | 3.83 | 4.2 | 4.90 | 3.31 | 3.31 |

#### Vibrational spectra

Each element's spectrum is the power of the Fourier transform of its velocities, in overlapping windows of 4 ps, with the frequencies corrected for the time step. For comparison the 1260 harmonic modes of the same box were found at 0 K by finite displacements, up to 30.0 THz, and none is imaginary beyond 0.3i THz. The difference between the two is from expansion and anharmonic motion.

The spectrum of O in 1/THz, smoothed by a Gaussian of σ = 0.30 THz, up to 34.2 THz and without the empty rows:

| THz | Harmonic | 300 K | 650 K | 975 K | 1300 K | 1650 K |
| --- | --- | --- | --- | --- | --- | --- |
| 0.25 | 0.001 | 0.000 | 0.001 | 0.001 | 0.003 | 0.008 |
| 0.75 | 0.001 | 0.002 | 0.005 | 0.006 | 0.009 | 0.017 |
| 1.25 | 0.007 | 0.009 | 0.012 | 0.014 | 0.019 | 0.027 |
| 1.75 | 0.014 | 0.017 | 0.019 | 0.023 | 0.027 | 0.035 |
| 2.25 | 0.019 | 0.021 | 0.025 | 0.030 | 0.034 | 0.041 |
| 2.75 | 0.022 | 0.025 | 0.031 | 0.034 | 0.039 | 0.046 |
| 3.25 | 0.027 | 0.031 | 0.035 | 0.037 | 0.043 | 0.048 |
| 3.75 | 0.035 | 0.036 | 0.038 | 0.041 | 0.047 | 0.050 |
| 4.25 | 0.043 | 0.041 | 0.044 | 0.046 | 0.050 | 0.052 |
| 4.75 | 0.047 | 0.047 | 0.048 | 0.050 | 0.053 | 0.053 |
| 5.25 | 0.048 | 0.049 | 0.050 | 0.053 | 0.054 | 0.054 |
| 5.75 | 0.052 | 0.051 | 0.053 | 0.056 | 0.056 | 0.053 |
| 6.25 | 0.053 | 0.052 | 0.054 | 0.057 | 0.056 | 0.052 |
| 6.75 | 0.059 | 0.053 | 0.054 | 0.058 | 0.055 | 0.053 |
| 7.25 | 0.059 | 0.051 | 0.054 | 0.058 | 0.058 | 0.054 |
| 7.75 | 0.055 | 0.052 | 0.057 | 0.061 | 0.059 | 0.057 |
| 8.25 | 0.059 | 0.058 | 0.062 | 0.064 | 0.064 | 0.064 |
| 8.75 | 0.061 | 0.061 | 0.065 | 0.070 | 0.070 | 0.071 |
| 9.25 | 0.064 | 0.066 | 0.073 | 0.077 | 0.075 | 0.077 |
| 9.75 | 0.078 | 0.079 | 0.082 | 0.082 | 0.079 | 0.080 |
| 10.25 | 0.091 | 0.090 | 0.087 | 0.084 | 0.082 | 0.082 |
| 10.75 | 0.083 | 0.091 | 0.087 | 0.086 | 0.084 | 0.079 |
| 11.25 | 0.089 | 0.091 | 0.083 | 0.084 | 0.081 | 0.071 |
| 11.75 | 0.079 | 0.080 | 0.074 | 0.074 | 0.070 | 0.062 |
| 12.25 | 0.072 | 0.073 | 0.065 | 0.063 | 0.057 | 0.051 |
| 12.75 | 0.067 | 0.060 | 0.057 | 0.051 | 0.048 | 0.043 |
| 13.25 | 0.044 | 0.051 | 0.051 | 0.043 | 0.041 | 0.037 |
| 13.75 | 0.045 | 0.050 | 0.045 | 0.037 | 0.034 | 0.032 |
| 14.25 | 0.047 | 0.044 | 0.038 | 0.032 | 0.030 | 0.029 |
| 14.75 | 0.040 | 0.037 | 0.034 | 0.028 | 0.027 | 0.026 |
| 15.25 | 0.033 | 0.035 | 0.032 | 0.025 | 0.023 | 0.023 |
| 15.75 | 0.039 | 0.032 | 0.027 | 0.022 | 0.020 | 0.020 |
| 16.25 | 0.035 | 0.022 | 0.022 | 0.018 | 0.017 | 0.018 |
| 16.75 | 0.014 | 0.014 | 0.018 | 0.015 | 0.015 | 0.016 |
| 17.25 | 0.008 | 0.015 | 0.017 | 0.014 | 0.014 | 0.014 |
| 17.75 | 0.013 | 0.018 | 0.018 | 0.014 | 0.013 | 0.013 |
| 18.25 | 0.020 | 0.019 | 0.018 | 0.013 | 0.012 | 0.012 |
| 18.75 | 0.014 | 0.017 | 0.016 | 0.012 | 0.011 | 0.012 |
| 19.25 | 0.015 | 0.015 | 0.015 | 0.011 | 0.011 | 0.012 |
| 19.75 | 0.018 | 0.015 | 0.013 | 0.010 | 0.012 | 0.012 |
| 20.25 | 0.012 | 0.014 | 0.013 | 0.010 | 0.012 | 0.012 |
| 20.75 | 0.014 | 0.017 | 0.013 | 0.011 | 0.013 | 0.013 |
| 21.25 | 0.019 | 0.018 | 0.014 | 0.013 | 0.015 | 0.015 |
| 21.75 | 0.020 | 0.016 | 0.013 | 0.016 | 0.017 | 0.017 |
| 22.25 | 0.017 | 0.014 | 0.013 | 0.019 | 0.020 | 0.019 |
| 22.75 | 0.006 | 0.014 | 0.015 | 0.022 | 0.022 | 0.021 |
| 23.25 | 0.019 | 0.018 | 0.017 | 0.023 | 0.023 | 0.023 |
| 23.75 | 0.016 | 0.015 | 0.018 | 0.025 | 0.025 | 0.024 |
| 24.25 | 0.013 | 0.015 | 0.020 | 0.025 | 0.024 | 0.023 |
| 24.75 | 0.014 | 0.022 | 0.027 | 0.025 | 0.024 | 0.023 |
| 25.25 | 0.023 | 0.033 | 0.029 | 0.023 | 0.022 | 0.022 |
| 25.75 | 0.020 | 0.025 | 0.020 | 0.018 | 0.019 | 0.021 |
| 26.25 | 0.030 | 0.017 | 0.019 | 0.017 | 0.020 | 0.020 |
| 26.75 | 0.033 | 0.020 | 0.021 | 0.021 | 0.021 | 0.020 |
| 27.25 | 0.025 | 0.022 | 0.021 | 0.020 | 0.017 | 0.017 |
| 27.75 | 0.021 | 0.016 | 0.013 | 0.011 | 0.011 | 0.012 |
| 28.25 | 0.004 | 0.005 | 0.004 | 0.007 | 0.008 | 0.010 |
| 28.75 | 0.000 | 0.002 | 0.004 | 0.008 | 0.008 | 0.008 |
| 29.25 | 0.002 | 0.006 | 0.011 | 0.008 | 0.007 | 0.005 |
| 29.75 | 0.015 | 0.011 | 0.007 | 0.007 | 0.005 | 0.003 |
| 30.25 | 0.007 | 0.003 | 0.002 | 0.004 | 0.002 | 0.002 |
| 30.75 | 0.000 | 0.000 | 0.001 | 0.002 | 0.001 | 0.001 |
| 31.25 | 0.000 | 0.000 | 0.001 | 0.001 | 0.001 | 0.001 |
| 31.75 | 0.000 | 0.000 | 0.000 | 0.001 | 0.001 | 0.001 |
| 32.25 | 0.000 | 0.000 | 0.000 | 0.001 | 0.001 | 0.001 |
| 32.75 | 0.000 | 0.000 | 0.000 | 0.001 | 0.001 | 0.001 |
| 33.25 | 0.000 | 0.000 | 0.000 | 0.001 | 0.001 | 0.001 |
| 33.75 | 0.000 | 0.000 | 0.000 | 0.001 | 0.001 | 0.001 |
| 34.25 | 0.000 | 0.000 | 0.000 | 0.000 | 0.001 | 0.001 |

The spectrum of Mo in 1/THz, smoothed by a Gaussian of σ = 0.30 THz, up to 34.2 THz and without the empty rows:

| THz | Harmonic | 300 K | 650 K | 975 K | 1300 K | 1650 K |
| --- | --- | --- | --- | --- | --- | --- |
| 0.25 | 0.005 | 0.001 | 0.003 | 0.004 | 0.008 | 0.017 |
| 0.75 | 0.005 | 0.009 | 0.016 | 0.022 | 0.034 | 0.050 |
| 1.25 | 0.040 | 0.044 | 0.050 | 0.063 | 0.080 | 0.090 |
| 1.75 | 0.080 | 0.084 | 0.086 | 0.109 | 0.118 | 0.127 |
| 2.25 | 0.102 | 0.111 | 0.119 | 0.141 | 0.143 | 0.149 |
| 2.75 | 0.124 | 0.132 | 0.146 | 0.158 | 0.157 | 0.151 |
| 3.25 | 0.144 | 0.147 | 0.151 | 0.155 | 0.152 | 0.140 |
| 3.75 | 0.150 | 0.145 | 0.139 | 0.142 | 0.138 | 0.121 |
| 4.25 | 0.140 | 0.126 | 0.120 | 0.124 | 0.116 | 0.101 |
| 4.75 | 0.105 | 0.104 | 0.104 | 0.099 | 0.091 | 0.083 |
| 5.25 | 0.089 | 0.093 | 0.092 | 0.078 | 0.070 | 0.069 |
| 5.75 | 0.093 | 0.086 | 0.079 | 0.063 | 0.058 | 0.057 |
| 6.25 | 0.070 | 0.069 | 0.062 | 0.050 | 0.047 | 0.047 |
| 6.75 | 0.059 | 0.054 | 0.051 | 0.042 | 0.038 | 0.040 |
| 7.25 | 0.048 | 0.040 | 0.040 | 0.036 | 0.034 | 0.035 |
| 7.75 | 0.034 | 0.034 | 0.039 | 0.032 | 0.031 | 0.034 |
| 8.25 | 0.039 | 0.041 | 0.041 | 0.031 | 0.031 | 0.035 |
| 8.75 | 0.042 | 0.043 | 0.037 | 0.032 | 0.032 | 0.037 |
| 9.25 | 0.033 | 0.033 | 0.033 | 0.033 | 0.034 | 0.038 |
| 9.75 | 0.031 | 0.031 | 0.034 | 0.034 | 0.035 | 0.039 |
| 10.25 | 0.031 | 0.035 | 0.038 | 0.036 | 0.037 | 0.040 |
| 10.75 | 0.034 | 0.042 | 0.041 | 0.036 | 0.036 | 0.037 |
| 11.25 | 0.052 | 0.048 | 0.041 | 0.033 | 0.032 | 0.030 |
| 11.75 | 0.039 | 0.036 | 0.033 | 0.027 | 0.025 | 0.023 |
| 12.25 | 0.024 | 0.027 | 0.024 | 0.020 | 0.017 | 0.017 |
| 12.75 | 0.021 | 0.020 | 0.017 | 0.013 | 0.012 | 0.012 |
| 13.25 | 0.010 | 0.012 | 0.012 | 0.009 | 0.009 | 0.009 |
| 13.75 | 0.008 | 0.009 | 0.009 | 0.007 | 0.007 | 0.007 |
| 14.25 | 0.006 | 0.006 | 0.006 | 0.005 | 0.006 | 0.006 |
| 14.75 | 0.004 | 0.005 | 0.005 | 0.005 | 0.005 | 0.006 |
| 15.25 | 0.003 | 0.004 | 0.005 | 0.005 | 0.005 | 0.006 |
| 15.75 | 0.005 | 0.005 | 0.005 | 0.005 | 0.005 | 0.006 |
| 16.25 | 0.006 | 0.004 | 0.005 | 0.005 | 0.005 | 0.006 |
| 16.75 | 0.003 | 0.004 | 0.006 | 0.006 | 0.006 | 0.006 |
| 17.25 | 0.002 | 0.006 | 0.007 | 0.007 | 0.007 | 0.006 |
| 17.75 | 0.007 | 0.010 | 0.009 | 0.008 | 0.007 | 0.007 |
| 18.25 | 0.013 | 0.012 | 0.011 | 0.008 | 0.008 | 0.007 |
| 18.75 | 0.010 | 0.012 | 0.011 | 0.009 | 0.008 | 0.008 |
| 19.25 | 0.011 | 0.011 | 0.010 | 0.009 | 0.009 | 0.008 |
| 19.75 | 0.014 | 0.012 | 0.010 | 0.008 | 0.010 | 0.009 |
| 20.25 | 0.010 | 0.013 | 0.010 | 0.009 | 0.011 | 0.010 |
| 20.75 | 0.014 | 0.016 | 0.011 | 0.011 | 0.012 | 0.011 |
| 21.25 | 0.019 | 0.015 | 0.011 | 0.013 | 0.015 | 0.014 |
| 21.75 | 0.015 | 0.011 | 0.010 | 0.016 | 0.018 | 0.017 |
| 22.25 | 0.009 | 0.008 | 0.009 | 0.019 | 0.021 | 0.019 |
| 22.75 | 0.003 | 0.008 | 0.011 | 0.023 | 0.024 | 0.021 |
| 23.25 | 0.010 | 0.010 | 0.013 | 0.025 | 0.026 | 0.023 |
| 23.75 | 0.010 | 0.010 | 0.015 | 0.028 | 0.027 | 0.025 |
| 24.25 | 0.011 | 0.014 | 0.020 | 0.027 | 0.026 | 0.023 |
| 24.75 | 0.018 | 0.022 | 0.027 | 0.024 | 0.022 | 0.021 |
| 25.25 | 0.031 | 0.028 | 0.029 | 0.019 | 0.018 | 0.019 |
| 25.75 | 0.028 | 0.024 | 0.018 | 0.013 | 0.014 | 0.015 |
| 26.25 | 0.020 | 0.016 | 0.014 | 0.010 | 0.011 | 0.013 |
| 26.75 | 0.018 | 0.016 | 0.013 | 0.010 | 0.009 | 0.010 |
| 27.25 | 0.016 | 0.013 | 0.010 | 0.008 | 0.007 | 0.007 |
| 27.75 | 0.004 | 0.004 | 0.004 | 0.005 | 0.005 | 0.006 |
| 28.25 | 0.000 | 0.001 | 0.002 | 0.005 | 0.005 | 0.006 |
| 28.75 | 0.000 | 0.001 | 0.003 | 0.007 | 0.006 | 0.006 |
| 29.25 | 0.002 | 0.006 | 0.010 | 0.007 | 0.006 | 0.003 |
| 29.75 | 0.015 | 0.011 | 0.007 | 0.007 | 0.004 | 0.002 |
| 30.25 | 0.007 | 0.003 | 0.001 | 0.003 | 0.002 | 0.001 |
| 30.75 | 0.000 | 0.000 | 0.000 | 0.001 | 0.001 | 0.001 |
| 31.25 | 0.000 | 0.000 | 0.000 | 0.000 | 0.001 | 0.001 |

The spectrum of La in 1/THz, smoothed by a Gaussian of σ = 0.30 THz, up to 34.2 THz and without the empty rows:

| THz | Harmonic | 300 K | 650 K | 975 K | 1300 K | 1650 K |
| --- | --- | --- | --- | --- | --- | --- |
| 0.25 | 0.007 | 0.001 | 0.004 | 0.004 | 0.007 | 0.017 |
| 0.75 | 0.009 | 0.014 | 0.021 | 0.021 | 0.033 | 0.062 |
| 1.25 | 0.058 | 0.070 | 0.068 | 0.070 | 0.090 | 0.129 |
| 1.75 | 0.139 | 0.150 | 0.147 | 0.155 | 0.161 | 0.208 |
| 2.25 | 0.221 | 0.228 | 0.238 | 0.242 | 0.239 | 0.258 |
| 2.75 | 0.279 | 0.291 | 0.300 | 0.290 | 0.287 | 0.261 |
| 3.25 | 0.299 | 0.292 | 0.293 | 0.276 | 0.269 | 0.233 |
| 3.75 | 0.243 | 0.225 | 0.222 | 0.217 | 0.213 | 0.185 |
| 4.25 | 0.164 | 0.159 | 0.165 | 0.171 | 0.170 | 0.148 |
| 4.75 | 0.135 | 0.134 | 0.135 | 0.144 | 0.141 | 0.120 |
| 5.25 | 0.126 | 0.124 | 0.115 | 0.115 | 0.106 | 0.095 |
| 5.75 | 0.111 | 0.101 | 0.087 | 0.083 | 0.076 | 0.069 |
| 6.25 | 0.063 | 0.061 | 0.052 | 0.053 | 0.050 | 0.048 |
| 6.75 | 0.032 | 0.034 | 0.033 | 0.035 | 0.033 | 0.034 |
| 7.25 | 0.023 | 0.022 | 0.023 | 0.024 | 0.023 | 0.024 |
| 7.75 | 0.014 | 0.014 | 0.016 | 0.017 | 0.017 | 0.018 |
| 8.25 | 0.010 | 0.011 | 0.012 | 0.013 | 0.013 | 0.014 |
| 8.75 | 0.009 | 0.009 | 0.009 | 0.010 | 0.010 | 0.011 |
| 9.25 | 0.006 | 0.006 | 0.007 | 0.008 | 0.008 | 0.009 |
| 9.75 | 0.004 | 0.005 | 0.006 | 0.007 | 0.007 | 0.008 |
| 10.25 | 0.004 | 0.005 | 0.006 | 0.006 | 0.006 | 0.007 |
| 10.75 | 0.003 | 0.005 | 0.005 | 0.005 | 0.005 | 0.006 |
| 11.25 | 0.004 | 0.005 | 0.005 | 0.005 | 0.005 | 0.005 |
| 11.75 | 0.005 | 0.004 | 0.004 | 0.004 | 0.004 | 0.004 |
| 12.25 | 0.003 | 0.003 | 0.003 | 0.004 | 0.003 | 0.004 |
| 12.75 | 0.003 | 0.003 | 0.003 | 0.003 | 0.003 | 0.003 |
| 13.25 | 0.002 | 0.003 | 0.003 | 0.002 | 0.003 | 0.003 |
| 13.75 | 0.003 | 0.003 | 0.003 | 0.002 | 0.002 | 0.002 |
| 14.25 | 0.004 | 0.003 | 0.002 | 0.002 | 0.002 | 0.002 |
| 14.75 | 0.003 | 0.002 | 0.002 | 0.002 | 0.002 | 0.002 |
| 15.25 | 0.001 | 0.002 | 0.001 | 0.001 | 0.001 | 0.002 |
| 15.75 | 0.002 | 0.001 | 0.001 | 0.001 | 0.001 | 0.001 |
| 16.25 | 0.001 | 0.001 | 0.001 | 0.001 | 0.001 | 0.001 |
| 16.75 | 0.000 | 0.001 | 0.001 | 0.001 | 0.001 | 0.001 |
| 17.25 | 0.000 | 0.000 | 0.001 | 0.001 | 0.001 | 0.001 |
| 17.75 | 0.000 | 0.001 | 0.001 | 0.001 | 0.001 | 0.001 |
| 18.25 | 0.001 | 0.001 | 0.001 | 0.001 | 0.001 | 0.001 |
| 18.75 | 0.000 | 0.001 | 0.001 | 0.000 | 0.001 | 0.001 |
| 19.25 | 0.001 | 0.000 | 0.000 | 0.000 | 0.000 | 0.001 |
| 19.75 | 0.001 | 0.000 | 0.000 | 0.000 | 0.000 | 0.000 |

The spectrum of Pr in 1/THz, smoothed by a Gaussian of σ = 0.30 THz, up to 34.2 THz and without the empty rows:

| THz | Harmonic | 300 K | 650 K | 975 K | 1300 K | 1650 K |
| --- | --- | --- | --- | --- | --- | --- |
| 0.25 | 0.007 | 0.002 | 0.004 | 0.004 | 0.007 | 0.013 |
| 0.75 | 0.010 | 0.017 | 0.023 | 0.024 | 0.037 | 0.051 |
| 1.25 | 0.068 | 0.077 | 0.074 | 0.082 | 0.095 | 0.112 |
| 1.75 | 0.134 | 0.138 | 0.136 | 0.155 | 0.163 | 0.188 |
| 2.25 | 0.179 | 0.192 | 0.193 | 0.222 | 0.229 | 0.247 |
| 2.75 | 0.254 | 0.252 | 0.249 | 0.270 | 0.259 | 0.254 |
| 3.25 | 0.232 | 0.224 | 0.243 | 0.256 | 0.238 | 0.220 |
| 3.75 | 0.189 | 0.188 | 0.195 | 0.197 | 0.189 | 0.177 |
| 4.25 | 0.153 | 0.158 | 0.164 | 0.155 | 0.157 | 0.145 |
| 4.75 | 0.159 | 0.158 | 0.157 | 0.141 | 0.144 | 0.133 |
| 5.25 | 0.143 | 0.149 | 0.142 | 0.129 | 0.126 | 0.116 |
| 5.75 | 0.133 | 0.131 | 0.117 | 0.101 | 0.095 | 0.089 |
| 6.25 | 0.087 | 0.087 | 0.081 | 0.068 | 0.065 | 0.060 |
| 6.75 | 0.059 | 0.051 | 0.049 | 0.043 | 0.041 | 0.040 |
| 7.25 | 0.037 | 0.032 | 0.032 | 0.027 | 0.027 | 0.027 |
| 7.75 | 0.027 | 0.023 | 0.023 | 0.020 | 0.020 | 0.019 |
| 8.25 | 0.018 | 0.018 | 0.019 | 0.016 | 0.016 | 0.015 |
| 8.75 | 0.016 | 0.017 | 0.016 | 0.013 | 0.013 | 0.012 |
| 9.25 | 0.015 | 0.014 | 0.013 | 0.011 | 0.011 | 0.011 |
| 9.75 | 0.012 | 0.011 | 0.011 | 0.010 | 0.009 | 0.009 |
| 10.25 | 0.010 | 0.010 | 0.009 | 0.008 | 0.008 | 0.008 |
| 10.75 | 0.008 | 0.008 | 0.007 | 0.007 | 0.007 | 0.007 |
| 11.25 | 0.007 | 0.007 | 0.006 | 0.006 | 0.006 | 0.005 |
| 11.75 | 0.005 | 0.005 | 0.005 | 0.005 | 0.005 | 0.005 |
| 12.25 | 0.004 | 0.004 | 0.004 | 0.004 | 0.004 | 0.004 |
| 12.75 | 0.004 | 0.004 | 0.004 | 0.003 | 0.004 | 0.004 |
| 13.25 | 0.003 | 0.004 | 0.003 | 0.003 | 0.003 | 0.003 |
| 13.75 | 0.003 | 0.003 | 0.003 | 0.003 | 0.003 | 0.003 |
| 14.25 | 0.003 | 0.003 | 0.002 | 0.002 | 0.002 | 0.003 |
| 14.75 | 0.002 | 0.002 | 0.002 | 0.002 | 0.002 | 0.002 |
| 15.25 | 0.002 | 0.002 | 0.002 | 0.002 | 0.002 | 0.002 |
| 15.75 | 0.002 | 0.002 | 0.002 | 0.002 | 0.002 | 0.002 |
| 16.25 | 0.002 | 0.001 | 0.001 | 0.001 | 0.001 | 0.002 |
| 16.75 | 0.001 | 0.001 | 0.001 | 0.001 | 0.001 | 0.001 |
| 17.25 | 0.000 | 0.001 | 0.001 | 0.001 | 0.001 | 0.001 |
| 17.75 | 0.000 | 0.001 | 0.001 | 0.001 | 0.001 | 0.001 |
| 18.25 | 0.001 | 0.001 | 0.001 | 0.001 | 0.001 | 0.001 |
| 18.75 | 0.000 | 0.001 | 0.001 | 0.001 | 0.001 | 0.001 |
| 19.25 | 0.001 | 0.001 | 0.001 | 0.001 | 0.001 | 0.001 |
| 19.75 | 0.001 | 0.000 | 0.000 | 0.000 | 0.001 | 0.001 |

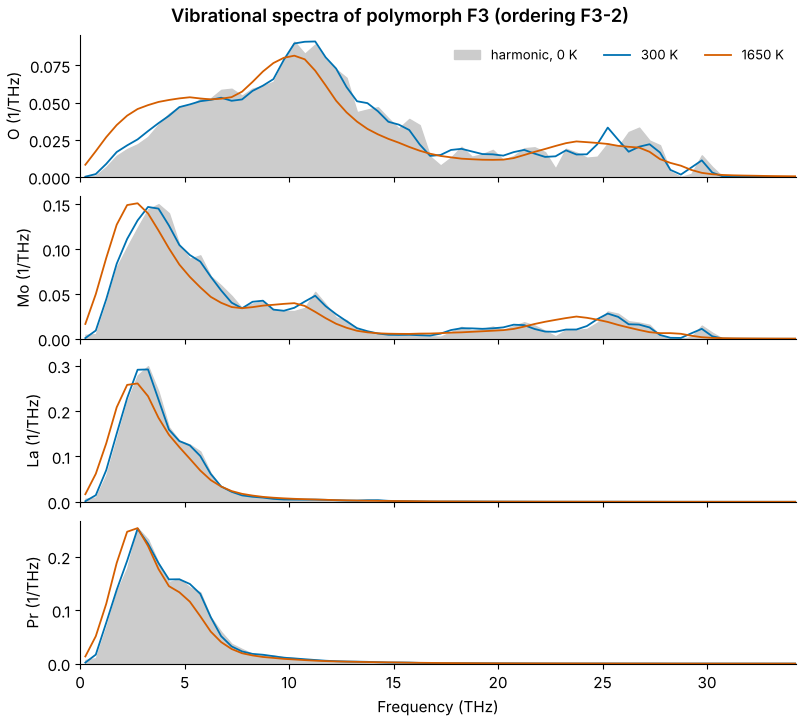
Each element's vibrational spectrum in polymorph F3 (ordering F3-2), from its velocities at 300 and 1650 K, over the harmonic spectrum of the same box at 0 K (grey). Each curve has an area of 1.

Each element's mean frequency is the first moment of its spectrum before smoothing, from 0.2 THz to a quarter above the highest harmonic mode. Broad tails count in it, so it can rise while the peaks fall. The table has it in THz, with the error from the scatter between parts of the run, and its change from the harmonic one.

| Element | Harmonic | 300 K | 650 K | 975 K | 1300 K | 1650 K |
| --- | --- | --- | --- | --- | --- | --- |
| O | 12.50 | 12.42 ± 0.07 (−0.7%) | 12.16 ± 0.04 (−2.7%) | 12.00 ± 0.05 (−4.0%) | 11.81 ± 0.04 (−5.5%) | 11.52 ± 0.03 (−7.8%) |
| Mo | 8.54 | 8.50 ± 0.11 (−0.5%) | 8.37 ± 0.07 (−2.0%) | 8.31 ± 0.05 (−2.7%) | 8.24 ± 0.09 (−3.5%) | 8.08 ± 0.08 (−5.4%) |
| La | 3.91 | 3.90 ± 0.04 (−0.3%) | 3.86 ± 0.02 (−1.3%) | 3.88 ± 0.03 (−1.0%) | 3.82 ± 0.02 (−2.5%) | 3.66 ± 0.02 (−6.5%) |
| Pr | 4.29 | 4.25 ± 0.04 (−0.9%) | 4.20 ± 0.04 (−2.0%) | 4.03 ± 0.04 (−5.9%) | 3.99 ± 0.02 (−7.0%) | 3.87 ± 0.02 (−9.7%) |

In the heating the potential warned, for 94% of the configurations, that its answers are less reliable.

In the runs beside the melt the potential warned, for 90% of the configurations, that its answers are less reliable.

In the runs at fixed temperatures the potential warned, for 98% of the configurations, that its answers are less reliable.

### Over the orderings

Averaged over these orderings, with their spread and their mean error in quadrature, the volume at 300 K is 13.926 ± 0.007 Å³ per atom, the volume's expansion is 69 ± 5 × 10⁻⁶/K and the heat capacity is 3.20 ± 0.07 k per atom.

